# Simulated properties of Li20Zr2Ti, polymorph F2

Li20Zr2Ti is treated as an alloy, with no charges. A structure search gave the polymorphs and their orderings their names. “The learned potential” is the interatomic potential of that search. Our DFT code, like VASP, is a plane-wave DFT code. These logs supplement a report on the compound, whose other calculations supply the inputs that aren't derived here.

F2-1, one ordering of polymorph F2, as relaxed in r²SCAN+rVV10 with no U, in fractional coordinates:
P1; a 3.040, b 5.879, c 54.938, α 89.5, β 89.7, γ 75.7
Li 0.142 0.613 0.053
Li 0.260 0.360 0.702
Li 0.591 0.734 0.226
Li 0.049 0.851 0.103
Li 0.091 0.721 0.831
Li 0.773 0.384 0.095
Li 0.800 0.295 0.313
Li 0.864 0.146 0.746
Li 0.677 0.546 0.363
Li 0.983 0.951 0.182
Li 0.479 0.933 0.789
Li 0.931 0.039 0.666
Li 0.891 0.113 0.450
Li 0.721 0.465 0.579
Li 0.284 0.326 0.406
Li 0.500 0.896 0.493
Li 0.323 0.257 0.623
Li 0.373 0.188 0.840
Li 0.838 0.209 0.529
Li 0.195 0.515 0.269
Li 0.437 0.066 0.059
Li 0.532 0.824 0.710
Li 0.864 0.199 0.232
Li 0.376 0.170 0.138
Li 0.651 0.632 0.146
Li 0.440 0.000 0.572
Li 0.073 0.760 0.320
Li 0.145 0.611 0.753
Li 0.405 0.080 0.356
Li 0.257 0.418 0.189
Li 0.765 0.393 0.796
Li 0.649 0.576 0.659
Li 0.614 0.647 0.443
Li 0.990 0.954 0.882
Li 0.011 0.861 0.399
Li 0.220 0.433 0.486
Li 0.043 0.792 0.615
Li 0.702 0.505 0.876
Li 0.113 0.675 0.536
Li 0.467 0.981 0.276
Zr 0.540 0.825 0.005
Zr 0.329 0.269 0.922
Zr 0.805 0.297 0.012
Zr 0.593 0.742 0.930
Ti 0.205 0.505 0.971
Ti 0.928 0.061 0.964
Li has 12 neighbours at 2.99–3.29 Å; Zr has 8 or 9 neighbours at 2.97–3.14 Å (uncounted ones from 3.21, among them Li); Ti has 12 neighbours at 2.96–3.18 Å.

A calculation below may use another cell or other axes, or relax the structure again.

## Magnetism of Li20Zr2Ti, polymorph F2

These runs are our DFT code's, and start from VASP's structure. Unless another functional is named they are based on r²SCAN, with a Hubbard U where the polymorph has one.

These runs look for the magnetic ground state. They fix a Hubbard U, try several fillings of the open shells, and go on to compare spin orders where there are any to compare.

Starting structure, polymorph F2 (state F2-4), as r²SCAN+rVV10 relaxed it
atoms  volume (Å³ an atom)
46     20.732

The state that goes on, after relaxation of the cell and atoms in r²SCAN+D4, polymorph F2
state    atoms  volume (Å³ an atom)  space group  E (eV)       gap (eV)  moments (μB)
start 1  46     20.762               P1           -29993.5368  0.0       Zr +0.02,-0.01,+0.10,+0.02

The lowest order after its own relaxation in r²SCAN+D4, polymorph F2
state         atoms  volume (Å³ an atom)  space group  E (eV)        gap (eV)  moments (μB)
lowest order  46     20.726               P1           -29993.29915  0.0       none

On the structure relaxed in r2SCAN+D4, polymorph F2 (46 atoms, P1, 20.726 Å³ an atom). The gaps are between the points of a coarse k-mesh, and so are upper limits
method and order         E (eV)        gap (eV)  net moment (μB)  moments (μB)
r2SCAN+D4, lowest order  -29993.37614  0.0       0.0              none
HSE06+D4, lowest order   -29931.54571  0.0       0.0              none

Our DFT code, polymorph F2: the final runs once more, on the same structure and k-mesh, started with large moments
method     seeded Σ|m| (μB)  largest site moment (μB)  net moment (μB)  gap (eV)  E (eV)       above the earlier run (meV a cell)
r2SCAN+D4  2.0               0.33                      0.77             0.000     -29993.3843  -8
HSE06+D4   2.0               0.75                      0.25             0.000     -29931.5878  -42
a run that keeps moments and lies lower shows that the earlier one without any was an excited state. The structure wasn't relaxed again

### Limits

An order is the lowest only among the collinear ones that were tried, and on the one state of the open shells that they started from. Any temperature is for classical spins with fitted couplings. For an open f shell that isn't half filled, those leave out the shell's large anisotropy, and the temperature is no prediction.

## Charges and bonding of Li20Zr2Ti in polymorph F2

Values are for ordering F2-1 (P1) alone. It stands for 100% of this polymorph's weight at 300 K, which includes any orderings that have no DFT of their own.

Bader's analysis divides space at the surfaces across which the electron density has no gradient, so that each nucleus has a basin. The basins were found in the density of all electrons, rebuilt from the projector-augmented waves, with the weights of Yu and Trinkle in critic2. The smooth valence density was then added up in them, since a grid can't resolve the cusps at the nuclei.

The cell has 46 atoms, and these vectors in Å, which fix the axes x, y and z and all fractional coordinates: a₁ = (3.0398, 0.0000, 0.0000); a₂ = (1.4507, 5.6972, 0.0000); a₃ = (0.2642, 0.4057, 54.9358). The density is that of r²SCAN+rVV10 in VASP at 600 eV, on an 11×6×1 mesh of k-points, and is tabulated on a grid of 54×100×960 points.

```
       N       E                     dE             d eps       ncg     rms          rms(c)
DAV:   1     0.195241242887E+04    0.19524E+04   -0.10864E+05 12600   0.149E+03
DAV:   2    -0.232073488749E+00   -0.19526E+04   -0.18630E+04 13452   0.684E+02
DAV:   3    -0.360813242305E+03   -0.36058E+03   -0.34780E+03 17440   0.278E+02
DAV:   4    -0.375282214863E+03   -0.14469E+02   -0.13724E+02 16296   0.651E+01
DAV:   5    -0.376072782752E+03   -0.79057E+00   -0.77307E+00 17680   0.135E+01
DAV:   6    -0.376110581674E+03   -0.37799E-01   -0.37469E-01 18008   0.340E+00    0.743E+01
DAV:   7    -0.376120411605E+03   -0.98299E-02   -0.17590E+02 13192   0.289E+01    0.472E+01
DAV:   8    -0.291051021908E+03    0.85069E+02   -0.16132E+02 16336   0.255E+01    0.583E+01
DAV:   9    -0.293541650613E+03   -0.24906E+01   -0.19734E+01 14408   0.130E+01    0.465E+01
DAV:  10    -0.300221391947E+03   -0.66797E+01   -0.41951E+01 13960   0.158E+01    0.309E+01
DAV:  11    -0.293784669278E+03    0.64367E+01   -0.37435E+01 15960   0.153E+01    0.177E+01
DAV:  12    -0.297459302469E+03   -0.36746E+01   -0.69047E+00 15496   0.671E+00    0.236E+01
DAV:  13    -0.295310604040E+03    0.21487E+01   -0.36312E+00 15992   0.385E+00    0.204E+01
DAV:  14    -0.300736616591E+03   -0.54260E+01   -0.17240E+01 14576   0.529E+00    0.343E+01
DAV:  15    -0.302622505367E+03   -0.18859E+01   -0.16470E+00 15384   0.506E+00    0.378E+01
DAV:  16    -0.293365456092E+03    0.92570E+01   -0.85248E+00 16056   0.893E+00    0.232E+01
DAV:  17    -0.293236415744E+03    0.12904E+00   -0.50252E-01 15832   0.273E+00    0.209E+01
DAV:  18    -0.290457507235E+03    0.27789E+01   -0.38887E+00 16208   0.636E+00    0.124E+01
DAV:  19    -0.289982053060E+03    0.47545E+00   -0.76909E-01 15368   0.351E+00    0.105E+01
DAV:  20    -0.289405894348E+03    0.57616E+00   -0.47211E-01 17208   0.324E+00    0.796E+00
DAV:  21    -0.288874047475E+03    0.53185E+00   -0.46838E-01 15856   0.275E+00    0.554E+00
DAV:  22    -0.288837906168E+03    0.36141E-01   -0.49393E-02 16272   0.845E-01    0.503E+00
DAV:  23    -0.288741861970E+03    0.96044E-01   -0.59348E-02 16592   0.126E+00    0.400E+00
DAV:  24    -0.288596960914E+03    0.14490E+00   -0.17438E-01 15136   0.128E+00    0.309E+00
DAV:  25    -0.288603977180E+03   -0.70163E-02   -0.14844E-02 14520   0.427E-01    0.307E+00
DAV:  26    -0.288554709296E+03    0.49268E-01   -0.26595E-02 16392   0.583E-01    0.260E+00
DAV:  27    -0.288518740314E+03    0.35969E-01   -0.18143E-02 15264   0.708E-01    0.209E+00
DAV:  28    -0.288488729825E+03    0.30010E-01   -0.16527E-02 16712   0.589E-01    0.162E+00
DAV:  29    -0.288471228110E+03    0.17502E-01   -0.16341E-02 15136   0.621E-01    0.114E+00
DAV:  30    -0.288464123296E+03    0.71048E-02   -0.54752E-03 15384   0.300E-01    0.944E-01
DAV:  31    -0.288459390542E+03    0.47328E-02   -0.28939E-03 14456   0.257E-01    0.784E-01
DAV:  32    -0.288453952875E+03    0.54377E-02   -0.37043E-03 14552   0.350E-01    0.526E-01
DAV:  33    -0.288449007941E+03    0.49449E-02   -0.64709E-03 14632   0.437E-01    0.207E-01
DAV:  34    -0.288447974545E+03    0.10334E-02   -0.16142E-03 15240   0.205E-01    0.971E-02
DAV:  35    -0.288448239046E+03   -0.26450E-03   -0.28508E-04 14536   0.860E-02    0.674E-02
DAV:  36    -0.288447927522E+03    0.31152E-03   -0.75484E-04 14080   0.150E-01    0.738E-02
DAV:  37    -0.288447970790E+03   -0.43268E-04   -0.21245E-04 12296   0.502E-02    0.608E-02
DAV:  38    -0.288447839369E+03    0.13142E-03   -0.42208E-05  9032   0.386E-02    0.601E-02
DAV:  39    -0.288447949565E+03   -0.11020E-03   -0.10640E-04 11768   0.698E-02    0.313E-02
DAV:  40    -0.288447780633E+03    0.16893E-03   -0.19727E-05  7168   0.299E-02    0.178E-02
DAV:  41    -0.288447854759E+03   -0.74126E-04   -0.27546E-05  8992   0.279E-02    0.886E-03
DAV:  42    -0.288447828318E+03    0.26441E-04   -0.39460E-06  6136   0.256E-02    0.979E-03
DAV:  43    -0.288447786362E+03    0.41956E-04   -0.42612E-06  6056   0.203E-02    0.513E-03
DAV:  44    -0.288447838017E+03   -0.51654E-04   -0.10927E-05  6960   0.230E-02    0.671E-03
DAV:  45    -0.288447847986E+03   -0.99695E-05   -0.27381E-06  6000   0.162E-02
   1 F= -.28844785E+03 E0= -.28838889E+03  d E =-.117919E+00
```

This is critic2's table, with the atoms in order of atomic number. Volumes are in bohr³, each of 0.14818 Å³. The last column has the valence electrons in each basin, and the columns cp, ncp and mult, which label the sites, aren't used. Nor are Pop and Lap, the sums of the whole density and its Laplacian, which the cusps spoil.

```
* Integrated atomic properties
# Integrable properties 1 to 4
# Id   cp   ncp   Name  Z   mult     Volume            Pop             Lap          electrons
  1    1    1      Li   3   --   3.11808524E+01  2.17652971E+00 -3.69347084E-03  2.17641971E+00
  2    2    2      Li   3   --   3.46605975E+01  2.18465009E+00 -6.25009406E-03  2.18392372E+00
  3    3    3      Li   3   --   3.46396314E+01  2.18284531E+00  8.06711498E-03  2.18329276E+00
  4    4    4      Li   3   --   3.45532209E+01  2.18638318E+00 -4.05082027E-03  2.18632063E+00
  5    5    5      Li   3   --   3.46101005E+01  2.18749623E+00 -9.59647614E-03  2.18600193E+00
  6    6    6      Li   3   --   3.47695294E+01  2.18449352E+00  1.44118435E-02  2.18451978E+00
  7    7    7      Li   3   --   3.45565859E+01  2.18380851E+00 -2.74991782E-03  2.18400043E+00
  8    8    8      Li   3   --   3.45050233E+01  2.18356585E+00 -1.31596815E-03  2.18388350E+00
  9    9    9      Li   3   --   3.45169717E+01  2.18357654E+00 -2.97407501E-03  2.18415559E+00
  10   10   10     Li   3   --   3.45920692E+01  2.18296107E+00 -9.54694065E-03  2.18300085E+00
  11   11   11     Li   3   --   3.43888879E+01  2.18492462E+00  5.16245278E-03  2.18479091E+00
  12   12   12     Li   3   --   3.45801093E+01  2.18413818E+00 -9.84430319E-03  2.18393774E+00
  13   13   13     Li   3   --   3.45375484E+01  2.18369261E+00 -7.66450258E-03  2.18375878E+00
  14   14   14     Li   3   --   3.44460980E+01  2.18341441E+00 -3.60982918E-03  2.18367396E+00
  15   15   15     Li   3   --   3.45099899E+01  2.18382359E+00 -2.38233170E-03  2.18391336E+00
  16   16   16     Li   3   --   3.44467713E+01  2.18376552E+00 -8.18565839E-03  2.18381968E+00
  17   17   17     Li   3   --   3.45013539E+01  2.18415093E+00 -4.10967920E-03  2.18420896E+00
  18   18   18     Li   3   --   3.47588250E+01  2.18384699E+00 -8.80547753E-03  2.18397640E+00
  19   19   19     Li   3   --   3.44441780E+01  2.18513362E+00 -8.05600500E-03  2.18434325E+00
  20   20   20     Li   3   --   3.46860607E+01  2.18292038E+00 -9.09799422E-04  2.18354195E+00
  21   21   21     Li   3   --   3.22482496E+01  2.17505747E+00  4.62423239E-04  2.17558080E+00
  22   22   22     Li   3   --   3.46112453E+01  2.18314228E+00  1.15435157E-02  2.18348923E+00
  23   23   23     Li   3   --   3.46911002E+01  2.18376026E+00 -8.18147404E-03  2.18355634E+00
  24   24   24     Li   3   --   3.43999723E+01  2.18473720E+00 -9.78885951E-03  2.18418959E+00
  25   25   25     Li   3   --   3.44296170E+01  2.18474111E+00 -6.45479031E-02  2.18447190E+00
  26   26   26     Li   3   --   3.44673191E+01  2.18409442E+00 -9.98289621E-03  2.18418853E+00
  27   27   27     Li   3   --   3.45804414E+01  2.18601661E+00 -1.16818758E-02  2.18367346E+00
  28   28   28     Li   3   --   3.45312029E+01  2.18445966E+00 -9.97175084E-03  2.18350001E+00
  29   29   29     Li   3   --   3.45340072E+01  2.18440221E+00 -1.03024607E-02  2.18374549E+00
  30   30   30     Li   3   --   3.45692160E+01  2.18334298E+00 -3.04967854E-03  2.18353566E+00
  31   31   31     Li   3   --   3.43898093E+01  2.18362967E+00 -2.75166279E-04  2.18414979E+00
  32   32   32     Li   3   --   3.44855876E+01  2.18324408E+00 -8.58074706E-03  2.18362811E+00
  33   33   33     Li   3   --   3.45312611E+01  2.18426163E+00 -7.22076708E-03  2.18382084E+00
  34   34   34     Li   3   --   3.11401269E+01  2.17633313E+00  1.06011413E-02  2.17690716E+00
  35   35   35     Li   3   --   3.44801248E+01  2.18396207E+00 -5.37988185E-03  2.18424633E+00
  36   36   36     Li   3   --   3.44935983E+01  2.18380575E+00 -5.20808080E-03  2.18367340E+00
  37   37   37     Li   3   --   3.44852399E+01  2.18381650E+00 -8.41003992E-03  2.18368725E+00
  38   38   38     Li   3   --   3.21900412E+01  2.17563715E+00 -5.36725288E-03  2.17564126E+00
  39   39   39     Li   3   --   3.44332149E+01  2.18340815E+00 -3.63517349E-03  2.18347064E+00
  40   40   40     Li   3   --   3.46621422E+01  2.18413831E+00 -5.89501024E-03  2.18361980E+00
  41   41   41     Ti   22  --   1.08162696E+02  2.14942310E+01 -7.52174991E-01  1.16243866E+01
  42   42   42     Ti   22  --   1.08235212E+02  2.19169147E+01  2.06476356E-01  1.16258102E+01
  43   43   43     Zr   40  --   2.17114210E+02  3.90354220E+01  2.94927426E-01  1.25595290E+01
  44   44   44     Zr   40  --   2.69273854E+02  3.98503912E+01 -1.15578443E+00  1.31000325E+01
  45   45   45     Zr   40  --   2.69767566E+02  3.97214630E+01  9.49963006E-02  1.31071501E+01
  46   46   46     Zr   40  --   2.18159564E+02  4.58794912E+01  1.33343436E+00  1.25752497E+01
  47    --   --    ??   --  --   6.80284553E+01  5.27921522E-01 -4.16200556E-02  5.27908715E-01
  48    --   --    ??   --  --   5.72905208E+01  4.52321480E-01 -1.86712313E-02  4.52333409E-01
  49    --   --    ??   --  --   4.67765668E+01  3.68669159E-01 -1.15776554E-02  3.68676736E-01
  50    --   --    ??   --  --   8.68067368E+01  6.81335911E-01 -7.28009987E-04  6.81351581E-01
  51    --   --    ??   --  --   2.39529137E+01  1.89311787E-01  1.47033757E-03  1.89316124E-01
  52    --   --    ??   --  --   6.93939734E+01  5.37012371E-01  3.71687019E-02  5.36991345E-01
  53    --   --    ??   --  --   7.78564967E+01  6.10412189E-01  5.17189645E-03  6.10415403E-01
  54    --   --    ??   --  --   5.37071537E+01  4.17355918E-01  6.88592038E-03  4.17343977E-01
  55    --   --    ??   --  --   1.06294270E+02  8.20985858E-01 -3.32742946E-03  8.20961637E-01
  56    --   --    ??   --  --   5.66817270E+01  4.40027188E-01 -5.94456036E-04  4.40013578E-01
  57    --   --    ??   --  --   7.27258202E+00  5.55688384E-02 -1.49585617E-04  5.55679535E-02
  58    --   --    ??   --  --   3.10139801E+01  2.43113639E-01  3.10867463E-03  2.43117506E-01
  59    --   --    ??   --  --   7.40472825E+00  5.86124709E-02 -4.44620272E-05  5.86121552E-02
  60    --   --    ??   --  --   1.70520581E+01  1.34549325E-01  3.58557480E-02  1.34549216E-01
  61    --   --    ??   --  --   1.92085161E+01  1.51683317E-01  1.84441665E-03  1.51682772E-01
  62    --   --    ??   --  --   4.01890816E+01  3.14904796E-01  2.01630103E-02  3.14905974E-01
  63    --   --    ??   --  --   1.06151547E+01  8.26209889E-02 -3.44971426E-04  8.26196952E-02
  64    --   --    ??   --  --   1.76904827E+01  1.39289382E-01  1.57154666E-04  1.39289142E-01
  65    --   --    ??   --  --   3.37897045E+00  2.66591690E-02 -1.33454909E-06  2.66590036E-02
  66    --   --    ??   --  --   8.63364507E+01  6.64528777E-01  1.06388907E-02  6.64502670E-01
  67    --   --    ??   --  --   2.62015650E+00  2.05329817E-02  1.22110112E-03  2.05336955E-02
  68    --   --    ??   --  --   1.30783295E-01  1.03143598E-03  8.24622774E-07  1.03141946E-03
  69    --   --    ??   --  --   4.99596626E+01  3.92285412E-01  5.75524366E-03  3.92305548E-01
  70    --   --    ??   --  --   1.25121995E+01  9.82176429E-02  1.28436822E-03  9.82169381E-02
  71    --   --    ??   --  --   4.75541725E+01  3.73031624E-01  1.61867708E-03  3.73066577E-01
  72    --   --    ??   --  --   4.01487479E+01  3.15008037E-01 -3.20070102E-04  3.15035153E-01
  73    --   --    ??   --  --   5.34234647E+01  4.18375710E-01  6.65701781E-03  4.18412012E-01
  74    --   --    ??   --  --   3.81531389E+01  2.98941248E-01  5.40789623E-03  2.98963944E-01
  75    --   --    ??   --  --   3.64431446E+01  2.85856159E-01  3.90208521E-03  2.85869379E-01
  76    --   --    ??   --  --   3.13234213E+01  2.43971174E-01  4.05944195E-03  2.43975481E-01
  77    --   --    ??   --  --   2.22765688E+00  1.72764602E-02 -1.02464966E-02  1.72760740E-02
  78    --   --    ??   --  --   4.69772069E+01  3.67491072E-01  3.99643242E-03  3.67519258E-01
  79    --   --    ??   --  --   4.71914714E+01  3.69260700E-01  4.33049009E-03  3.69287693E-01
  80    --   --    ??   --  --   5.31099836E+01  4.15715094E-01  3.39967776E-03  4.15750986E-01
  81    --   --    ??   --  --   1.74965812E+01  1.35786956E-01  5.03090717E-03  1.35786625E-01
  82    --   --    ??   --  --   3.80764937E+01  2.97914467E-01  8.00269739E-04  2.97932720E-01
  83    --   --    ??   --  --   1.17137149E+01  9.16571956E-02 -1.14207911E-03  9.16564328E-02
  84    --   --    ??   --  --   4.45503757E+00  3.48100390E-02  7.55452913E-04  3.48100202E-02
  85    --   --    ??   --  --   1.74500197E+01  1.35506350E-01 -1.18176412E-03  1.35504333E-01
  86    --   --    ??   --  --   4.71361255E+01  3.67848751E-01  6.97493452E-03  3.67867477E-01
  87    --   --    ??   --  --   3.69281546E+01  2.88725518E-01 -1.99247145E-03  2.88741113E-01
  88    --   --    ??   --  --   1.06741364E+01  8.39373846E-02  2.09306547E-03  8.39402056E-02
  89    --   --    ??   --  --   1.19244608E+01  9.37671471E-02  4.13283648E-03  9.37676013E-02
  90    --   --    ??   --  --   3.44165252E+01  2.69268570E-01  1.22119647E-02  2.69290099E-01
  91    --   --    ??   --  --   4.57512164E+01  3.58003827E-01 -2.95244410E-03  3.58025943E-01
  92    --   --    ??   --  --   5.25329620E+01  4.09215233E-01  5.32649704E-03  4.09230754E-01
  93    --   --    ??   --  --   4.54438940E+01  3.55623240E-01  3.09898543E-03  3.55641350E-01
  94    --   --    ??   --  --   4.54575875E+01  3.55328102E-01  2.27588242E-03  3.55358368E-01
  95    --   --    ??   --  --   3.74505022E+01  2.93657551E-01  4.75437915E-03  2.93676102E-01
  96    --   --    ??   --  --   5.57160713E+01  4.33257091E-01  7.67957168E-05  4.33281295E-01
  97    --   --    ??   --  --   5.92897537E+00  4.65338234E-02 -2.61419118E-03  4.65332419E-02
  98    --   --    ??   --  --   3.56386932E+01  2.79042927E-01 -6.10399093E-05  2.79059915E-01
  99    --   --    ??   --  --   2.01155060E+00  1.58239350E-02  5.38330976E-04  1.58244330E-02
  100   --   --    ??   --  --   3.65388592E+01  2.85808659E-01  2.12856170E-03  2.85833027E-01
  101   --   --    ??   --  --   5.13306886E+01  4.00298181E-01  7.43127281E-03  4.00326930E-01
  102   --   --    ??   --  --   5.26439277E+01  4.10459149E-01  5.70998324E-03  4.10479622E-01
  103   --   --    ??   --  --   3.79703491E+01  2.95955357E-01  2.31889518E-03  2.95964628E-01
  104   --   --    ??   --  --   3.67379267E+01  2.87419514E-01  2.10260597E-03  2.87432998E-01
  105   --   --    ??   --  --   3.93116493E+01  3.07268321E-01  9.81605172E-04  3.07282333E-01
  106   --   --    ??   --  --   4.33141100E+01  3.36898192E-01  6.53695111E-03  3.36923472E-01
  107   --   --    ??   --  --   4.38454292E+01  3.41377974E-01  6.07144520E-03  3.41396942E-01
  108   --   --    ??   --  --   4.03797721E+01  3.14983776E-01  2.60979495E-03  3.14998179E-01
  109   --   --    ??   --  --   1.23253041E+01  9.64183026E-02  2.98774500E-03  9.64236376E-02
  110   --   --    ??   --  --   3.37503033E+01  2.63363322E-01  1.40872532E-03  2.63375207E-01
  111   --   --    ??   --  --   4.18149980E+01  3.26362871E-01  5.76184753E-03  3.26396230E-01
  112   --   --    ??   --  --   1.07313910E+01  8.36191429E-02 -4.41319794E-04  8.36219803E-02
  113   --   --    ??   --  --   1.25048440E+01  9.75288549E-02 -9.01117661E-03  9.75284645E-02
  114   --   --    ??   --  --   4.54840616E+01  3.53310426E-01  4.86078334E-03  3.53328140E-01
  115   --   --    ??   --  --   3.58780768E+01  2.80301462E-01  1.59342161E-03  2.80320268E-01
  116   --   --    ??   --  --   2.73071527E+00  2.09150357E-02 -1.00636737E-03  2.09136135E-02
  117   --   --    ??   --  --   3.29499060E+01  2.56977646E-01 -4.31660851E-05  2.57000615E-01
  118   --   --    ??   --  --   3.40578656E+01  2.65514711E-01 -4.35561082E-03  2.65542936E-01
  119   --   --    ??   --  --   5.09167258E+00  3.99130613E-02 -1.66576604E-04  3.99160804E-02
  120   --   --    ??   --  --   3.43807447E+01  2.67480772E-01  7.40061468E-04  2.67495019E-01
  121   --   --    ??   --  --   4.33874781E+01  3.38137285E-01  3.61423892E-03  3.38155913E-01
  122   --   --    ??   --  --   3.12543216E+00  2.39848292E-02 -4.24341131E-04  2.39838855E-02
  123   --   --    ??   --  --   3.68464393E+01  2.87154209E-01  2.29192805E-03  2.87182223E-01
  124   --   --    ??   --  --   1.77144283E+00  1.38183370E-02 -1.46270549E-04  1.38188249E-02
  125   --   --    ??   --  --   3.66335611E+01  2.85453033E-01  2.24793024E-03  2.85482017E-01
  126   --   --    ??   --  --   7.81619817E+00  6.09896415E-02  7.10069332E-04  6.09921331E-02
  127   --   --    ??   --  --   4.27788439E+01  3.32283696E-01 -3.09209764E-04  3.32306437E-01
  128   --   --    ??   --  --   4.94702482E-01  3.86175268E-03 -4.02113056E-05  3.86172795E-03
  129   --   --    ??   --  --   1.53217126E+00  1.19611902E-02  2.64725661E-04  1.19620236E-02
  130   --   --    ??   --  --   5.72001060E+00  4.48608270E-02  2.63091606E-06  4.48627724E-02
  131   --   --    ??   --  --   1.10994296E+01  8.63512027E-02 -4.15077811E-03  8.63546564E-02
  132   --   --    ??   --  --   7.36188462E+00  5.74316808E-02  1.08934481E-03  5.74352583E-02
  133   --   --    ??   --  --   4.64285387E+00  3.64743984E-02 -2.75415091E-04  3.64775050E-02
  134   --   --    ??   --  --   5.55455069E+00  4.33532703E-02  3.97999839E-03  4.33548722E-02
  135   --   --    ??   --  --   3.01734439E+00  2.37105577E-02 -1.82386698E-04  2.37110251E-02
  136   --   --    ??   --  --   2.66831212E+01  2.07976828E-01 -1.26249015E-03  2.07988883E-01
  137   --   --    ??   --  --   3.71329623E+01  2.89332398E-01 -1.97218758E-03  2.89361334E-01
  138   --   --    ??   --  --   5.84694588E+00  4.54993802E-02  2.68696480E-03  4.55030377E-02
  139   --   --    ??   --  --   3.91523390E+01  3.04530406E-01  2.19238325E-03  3.04546618E-01
  140   --   --    ??   --  --   4.49996086E+00  3.51713454E-02  9.63666958E-04  3.51726335E-02
  141   --   --    ??   --  --   4.37071636E+01  3.39537511E-01  4.77106329E-03  3.39563419E-01
  142   --   --    ??   --  --   8.49085411E+00  6.60729283E-02  3.53488751E-03  6.60767941E-02
  143   --   --    ??   --  --   7.03798307E+00  5.49105127E-02  4.26042178E-05  5.49145525E-02
  144   --   --    ??   --  --   2.98464092E+00  2.34413992E-02 -1.34221556E-04  2.34429290E-02
  145   --   --    ??   --  --   3.41849479E+00  2.68112085E-02  3.52729331E-03  2.68133155E-02
  146   --   --    ??   --  --   3.17900182E+00  2.49262428E-02 -8.95630617E-05  2.49286231E-02
  147   --   --    ??   --  --   4.34384517E+00  3.40419360E-02 -1.04131450E-04  3.40445039E-02
  148   --   --    ??   --  --   4.15358308E+00  3.26194887E-02 -3.36328645E-04  3.26223001E-02
  149   --   --    ??   --  --   5.00716721E+00  3.92488968E-02  7.55161334E-04  3.92505219E-02
  150   --   --    ??   --  --   4.35545188E+01  3.38112255E-01  2.48244469E-03  3.38131314E-01
  151   --   --    ??   --  --   1.27737821E+01  9.90720846E-02  7.88069824E-04  9.90727047E-02
  152   --   --    ??   --  --   9.93235550E+00  7.72602014E-02 -1.18117764E-04  7.72674791E-02
  153   --   --    ??   --  --   7.31525622E+00  5.70088463E-02  3.93429551E-03  5.70130046E-02
  154   --   --    ??   --  --   8.23619950E+00  6.43200040E-02  2.38239922E-04  6.43235055E-02
  155   --   --    ??   --  --   5.28902817E+00  4.13061851E-02  1.74274363E-04  4.13093064E-02
  156   --   --    ??   --  --   4.33038009E+00  3.37374541E-02  1.69370683E-03  3.37398955E-02
  157   --   --    ??   --  --   4.03339594E+01  3.11758244E-01  7.42476178E-03  3.11765170E-01
  158   --   --    ??   --  --   8.60394849E+00  6.68690237E-02  5.03906522E-03  6.68688029E-02
  159   --   --    ??   --  --   1.94087580E+00  1.51585657E-02  1.04098906E-04  1.51597925E-02
  160   --   --    ??   --  --   5.55457113E+00  4.33572902E-02 -4.99254069E-04  4.33591763E-02
  161   --   --    ??   --  --   2.67541112E+00  2.09765322E-02 -1.21751938E-04  2.09780228E-02
  162   --   --    ??   --  --   5.03793842E+00  3.94293452E-02  4.64365738E-04  3.94310192E-02
  163   --   --    ??   --  --   3.17292480E+00  2.47829604E-02  3.62545623E-04  2.47831382E-02
  164   --   --    ??   --  --   7.49635656E+00  5.83225608E-02  1.83438914E-04  5.83244698E-02
  165   --   --    ??   --  --   4.20284118E+00  3.27186349E-02  2.02249665E-03  3.27219617E-02
  166   --   --    ??   --  --   3.65550213E+01  2.83383973E-01 -6.75894257E-03  2.83397896E-01
  167   --   --    ??   --  --   5.60896171E+00  4.36835929E-02  2.08309628E-04  4.36877757E-02
  168   --   --    ??   --  --   5.70625495E+00  4.46779464E-02 -4.13735296E-05  4.46810375E-02
  169   --   --    ??   --  --   6.15636810E+00  4.76921501E-02  5.29840649E-04  4.76967406E-02
  170   --   --    ??   --  --   5.10595199E+01  3.94865172E-01 -2.03174145E-03  3.94874997E-01
  171   --   --    ??   --  --   4.75488530E+00  3.71188887E-02  4.04665694E-04  3.71217640E-02
  172   --   --    ??   --  --   4.68710430E+00  3.66575881E-02  4.54868746E-04  3.66599055E-02
  173   --   --    ??   --  --   4.72261195E+00  3.68100858E-02  2.33965152E-03  3.68123786E-02
  174   --   --    ??   --  --   5.77407869E+00  4.49002672E-02  9.67704110E-04  4.49019021E-02
  175   --   --    ??   --  --   2.63935613E+00  2.05700915E-02  2.83240944E-05  2.05708248E-02
  176   --   --    ??   --  --   3.60958502E+01  2.79490667E-01 -2.71657809E-04  2.79503896E-01
  177   --   --    ??   --  --   4.66228083E+00  3.63747261E-02  1.93454677E-04  3.63784484E-02
  178   --   --    ??   --  --   4.14301731E+00  3.24037758E-02  9.89212157E-04  3.24059388E-02
  179   --   --    ??   --  --   7.56413551E+00  5.88706253E-02  9.60937413E-05  5.88745857E-02
  180   --   --    ??   --  --   2.95786566E+00  2.29197315E-02  3.12684257E-03  2.29197759E-02
  181   --   --    ??   --  --   5.11519168E+00  3.99142311E-02  6.49407580E-04  3.99159625E-02
  182   --   --    ??   --  --   6.63898125E+00  5.17519267E-02  2.74449536E-04  5.17546644E-02
  183   --   --    ??   --  --   2.71680115E+00  2.12540764E-02  4.48737333E-04  2.12551059E-02
  184   --   --    ??   --  --   8.84069057E+00  6.83509229E-02  2.68944174E-03  6.83558337E-02
  185   --   --    ??   --  --   3.70939777E+00  2.89723133E-02  3.27216844E-04  2.89731843E-02
  186   --   --    ??   --  --   3.31255624E+00  2.58833492E-02  3.80915504E-04  2.58854114E-02
  187   --   --    ??   --  --   3.93740407E+01  3.04108046E-01  1.33216198E-03  3.04117679E-01
  188   --   --    ??   --  --   7.91586166E+00  6.13123709E-02 -1.65753633E-03  6.13130863E-02
  189   --   --    ??   --  --   1.11237257E+00  8.63074368E-03  6.46532485E-05  8.63147373E-03
  190   --   --    ??   --  --   6.40711108E+00  4.98188513E-02  1.28338127E-03  4.98234048E-02
  191   --   --    ??   --  --   8.03244683E+00  6.22302078E-02  1.15200259E-03  6.22326932E-02
  192   --   --    ??   --  --   7.18054446E+00  5.57843618E-02  1.89547195E-03  5.57897117E-02
  193   --   --    ??   --  --   7.74782626E+00  6.02767507E-02  8.17134391E-04  6.02811420E-02
  194   --   --    ??   --  --   3.11907852E+01  2.41167271E-01  2.67174192E-03  2.41177069E-01
  195   --   --    ??   --  --   2.41355345E+00  1.88557951E-02 -1.73674131E-03  1.88571139E-02
  196   --   --    ??   --  --   1.92197664E+00  1.50234065E-02 -3.12592815E-05  1.50240231E-02
  197   --   --    ??   --  --   5.48027144E+00  4.27557550E-02  2.44906631E-03  4.27580556E-02
  198   --   --    ??   --  --   4.00640583E+00  3.12082926E-02  5.99093405E-05  3.12100519E-02
  199   --   --    ??   --  --   9.72851899E+00  7.51561905E-02  9.59446555E-05  7.51571769E-02
  200   --   --    ??   --  --   1.78171403E+00  1.39602224E-02 -4.28340732E-05  1.39616527E-02
  201   --   --    ??   --  --   6.77885666E-01  5.26855983E-03 -1.13978837E-03  5.26892869E-03
  202   --   --    ??   --  --   1.51579497E+00  1.18806454E-02 -1.00406270E-03  1.18814445E-02
  203   --   --    ??   --  --   3.48180808E+00  2.71652317E-02  4.93713232E-04  2.71673205E-02
  204   --   --    ??   --  --   8.97596577E+00  6.96071433E-02  2.82757802E-05  6.96098874E-02
  205   --   --    ??   --  --   2.14684664E+00  1.67298138E-02  9.21048126E-04  1.67308858E-02
  206   --   --    ??   --  --   4.12388687E+00  3.21340710E-02 -6.06741921E-04  3.21373690E-02
  207   --   --    ??   --  --   8.03904741E-01  6.25147912E-03  1.08089429E-03  6.25182306E-03
  208   --   --    ??   --  --   5.64855973E+00  4.40493532E-02  1.27700396E-03  4.40520202E-02
  209   --   --    ??   --  --   3.66276570E+00  2.85796806E-02 -1.10326741E-03  2.85809560E-02
  210   --   --    ??   --  --   1.51404057E+00  1.18398962E-02  7.24036621E-05  1.18411781E-02
  211   --   --    ??   --  --   2.89744570E+00  2.23648037E-02  2.13186120E-03  2.23650649E-02
  212   --   --    ??   --  --   5.60509112E+00  4.36081116E-02  2.85289824E-06  4.36114905E-02
  213   --   --    ??   --  --   4.47411513E+00  3.48453518E-02 -1.12271814E-03  3.48485066E-02
  214   --   --    ??   --  --   6.37223736E+00  4.95009954E-02 -1.93775934E-04  4.95056402E-02
  215   --   --    ??   --  --   3.11184915E+01  2.40210538E-01  1.75987752E-03  2.40219716E-01
  216   --   --    ??   --  --   5.28574272E+00  4.07480663E-02  3.45912238E-03  4.07505248E-02
  217   --   --    ??   --  --   5.32908302E+00  4.14513162E-02  2.32224179E-03  4.14549499E-02
  218   --   --    ??   --  --   8.04512988E-01  6.23839268E-03 -5.44731551E-04  6.23831253E-03
  219   --   --    ??   --  --   4.88639119E+00  3.79159466E-02  2.14555567E-03  3.79187469E-02
  220   --   --    ??   --  --   7.45259376E+00  5.77113746E-02  7.15001806E-04  5.77137840E-02
  221   --   --    ??   --  --   5.16144804E-01  3.99397300E-03 -3.77566504E-04  3.99408269E-03
  222   --   --    ??   --  --   7.96679262E-01  6.18534609E-03  5.60534191E-05  6.18569538E-03
  223   --   --    ??   --  --   3.52240804E+00  2.73882632E-02 -6.90376648E-05  2.73897480E-02
  224   --   --    ??   --  --   4.56567815E-01  3.54294378E-03  9.47529614E-04  3.54323486E-03
  225   --   --    ??   --  --   2.11273288E+00  1.64500807E-02  2.41666567E-04  1.64511001E-02
  226   --   --    ??   --  --   7.17592862E+00  5.53206327E-02 -1.17115087E-02  5.53219563E-02
  227   --   --    ??   --  --   3.62437661E+00  2.81708956E-02  2.94849372E-03  2.81721404E-02
  228   --   --    ??   --  --   3.09413727E+00  2.40877358E-02  4.68191466E-04  2.40886102E-02
  229   --   --    ??   --  --   3.19940604E+00  2.48534854E-02  8.03552201E-05  2.48553196E-02
  230   --   --    ??   --  --   9.07035341E+00  7.03185917E-02  1.41807353E-04  7.03230864E-02
  231   --   --    ??   --  --   1.05931224E+00  8.28352228E-03  8.91457829E-04  8.28434392E-03
  232   --   --    ??   --  --   1.82593788E+00  1.41956676E-02  1.61012652E-04  1.41961547E-02
  233   --   --    ??   --  --   4.47041998E+00  3.47575086E-02  1.90107224E-04  3.47609158E-02
  234   --   --    ??   --  --   6.08444573E+00  4.71960912E-02  6.86763446E-05  4.71988186E-02
  235   --   --    ??   --  --   1.81293465E+00  1.40410452E-02 -4.12194830E-05  1.40420259E-02
  236   --   --    ??   --  --   1.63438157E-01  1.26680286E-03  7.26554539E-04  1.26694177E-03
  237   --   --    ??   --  --   3.21147058E+00  2.49995727E-02  9.29912447E-05  2.50018915E-02
  238   --   --    ??   --  --   3.68920181E+00  2.87350809E-02  6.76278915E-04  2.87356422E-02
  239   --   --    ??   --  --   5.69256059E+00  4.41204860E-02  2.06602321E-05  4.41235988E-02
  240   --   --    ??   --  --   4.88834232E+00  3.79607058E-02 -1.38977100E-04  3.79644434E-02
  241   --   --    ??   --  --   5.05210486E+00  3.91285686E-02  8.23396122E-04  3.91317358E-02
  242   --   --    ??   --  --   2.25925609E+00  1.75679684E-02  3.94471541E-04  1.75691746E-02
  243   --   --    ??   --  --   1.54800952E+00  1.19954591E-02 -4.39500511E-05  1.19965430E-02
  244   --   --    ??   --  --   6.21733366E+00  4.80873337E-02 -1.04561171E-03  4.80888612E-02
  245   --   --    ??   --  --   2.99872121E+00  2.33322755E-02  8.79886501E-04  2.33344171E-02
  246   --   --    ??   --  --   2.53287137E+00  1.97050863E-02 -1.32308760E-04  1.97059318E-02
  247   --   --    ??   --  --   5.44297966E-01  4.20962864E-03 -1.26159597E-03  4.20988374E-03
  248   --   --    ??   --  --   1.74099441E+00  1.34780567E-02 -6.65811764E-05  1.34787777E-02
  249   --   --    ??   --  --   1.98768924E+00  1.54620303E-02 -4.06072825E-05  1.54620357E-02
  250   --   --    ??   --  --   5.10961850E+00  3.96182855E-02  5.08616517E-04  3.96208214E-02
  251   --   --    ??   --  --   4.80271821E+00  3.72258749E-02 -1.02042667E-02  3.72290343E-02
  252   --   --    ??   --  --   3.56170420E+00  2.76374376E-02 -5.20076249E-04  2.76387127E-02
  253   --   --    ??   --  --   3.71233428E+00  2.87151329E-02  1.47023228E-03  2.87152988E-02
  254   --   --    ??   --  --   3.73648686E+00  2.90188395E-02  7.44099698E-04  2.90198563E-02
  255   --   --    ??   --  --   7.87631132E+00  6.06626797E-02  1.63551311E-03  6.06663643E-02
  256   --   --    ??   --  --   1.12141066E+01  8.65869791E-02  5.18995469E-04  8.65938226E-02
  257   --   --    ??   --  --   4.39760961E+00  3.38755907E-02  4.94291007E-04  3.38777691E-02
  258   --   --    ??   --  --   4.49754268E+00  3.48682762E-02 -3.75118868E-04  3.48691223E-02
  259   --   --    ??   --  --   7.91974825E-01  6.12867081E-03 -3.32573892E-03  6.12913010E-03
  260   --   --    ??   --  --   1.97028759E+00  1.52433758E-02 -7.90184748E-05  1.52447763E-02
  261   --   --    ??   --  --   4.54381936E+00  3.52503757E-02 -7.86589510E-04  3.52518265E-02
  262   --   --    ??   --  --   6.35996230E-01  4.91232709E-03 -9.07084316E-04  4.91243246E-03
  263   --   --    ??   --  --   2.05425176E+00  1.59736302E-02 -5.62972493E-04  1.59742052E-02
  264   --   --    ??   --  --   3.62196779E+00  2.79946088E-02 -9.33977530E-05  2.79952661E-02
  265   --   --    ??   --  --   6.18064682E+00  4.75369436E-02  4.09297161E-04  4.75379987E-02
  266   --   --    ??   --  --   8.23887171E-01  6.35496319E-03 -5.57833534E-04  6.35537722E-03
  267   --   --    ??   --  --   2.79205477E+00  2.15625203E-02 -5.55499379E-06  2.15634650E-02
  268   --   --    ??   --  --   4.82841521E+00  3.72668936E-02  1.12788380E-03  3.72684439E-02
  269   --   --    ??   --  --   5.57698582E-01  4.30457017E-03  1.11588958E-04  4.30465668E-03
  270   --   --    ??   --  --   4.38602853E+00  3.38922026E-02  1.10504015E-03  3.38943352E-02
  271   --   --    ??   --  --   7.09918832E+00  5.46107461E-02 -1.19397633E-05  5.46137382E-02
  272   --   --    ??   --  --   7.57126059E-01  5.82489266E-03 -5.73245684E-04  5.82520116E-03
  273   --   --    ??   --  --   3.66523415E+00  2.84025295E-02 -1.32196660E-03  2.84033927E-02
  274   --   --    ??   --  --   2.41589129E+00  1.86744369E-02  8.40661813E-05  1.86758875E-02
  275   --   --    ??   --  --   2.32487459E+00  1.79721032E-02  9.99818961E-03  1.79727959E-02
  276   --   --    ??   --  --   1.83398788E+00  1.41026363E-02 -1.94193340E-02  1.41031853E-02
  277   --   --    ??   --  --   2.19465323E+00  1.68541953E-02  1.01998522E-03  1.68546022E-02
  278   --   --    ??   --  --   3.30543023E+00  2.54601222E-02 -5.69789826E-05  2.54610378E-02
  279   --   --    ??   --  --   4.11532154E+00  3.17622675E-02  7.44074826E-05  3.17639764E-02
  280   --   --    ??   --  --   2.33280928E+00  1.80763636E-02  4.00264649E-03  1.80775092E-02
  281   --   --    ??   --  --   2.88352263E+00  2.23156090E-02 -1.55238387E-06  2.23166969E-02
  282   --   --    ??   --  --   1.52420546E+00  1.17947842E-02 -4.01834905E-04  1.17955229E-02
  283   --   --    ??   --  --   2.30689186E+00  1.78352214E-02  3.38212477E-05  1.78357388E-02
  284   --   --    ??   --  --   4.18424106E-01  3.22197382E-03  3.69083277E-03  3.22219453E-03
  285   --   --    ??   --  --   5.82904363E-01  4.48198232E-03 -1.34261963E-03  4.48224601E-03
  286   --   --    ??   --  --   5.58724181E-01  4.29252730E-03 -1.81859971E-04  4.29287638E-03
  287   --   --    ??   --  --   4.75616837E+00  3.66296865E-02 -2.01749124E-05  3.66317049E-02
  288   --   --    ??   --  --   3.95878883E-01  3.04143077E-03 -1.09608677E-03  3.04152966E-03
  289   --   --    ??   --  --   3.19513272E-01  2.45148259E-03 -1.61722919E-03  2.45167683E-03
  290   --   --    ??   --  --   1.77912086E-01  1.36648778E-03 -3.41266462E-04  1.36652413E-03
  291   --   --    ??   --  --   1.51117101E-01  1.16080280E-03 -4.08483541E-04  1.16086582E-03
  292   --   --    ??   --  --   1.55536305E-01  1.19362212E-03  3.92528000E-05  1.19367692E-03
  293   --   --    ??   --  --   1.61615029E-01  1.23906386E-03  4.10156692E-05  1.23907047E-03
  294   --   --    ??   --  --   2.91238259E+00  2.24530171E-02  4.18801460E-04  2.24536016E-02
  295   --   --    ??   --  --   3.59917653E+00  2.76261056E-02  2.47778974E-05  2.76265788E-02
  296   --   --    ??   --  --   1.02912251E+00  7.95205908E-03  5.44118968E-05  7.95258330E-03
  297   --   --    ??   --  --   5.33405007E+00  4.09617543E-02 -2.62062597E-04  4.09633021E-02
  298   --   --    ??   --  --   4.43746168E+00  3.41324787E-02 -8.91138827E-04  3.41341659E-02
  299   --   --    ??   --  --   3.64021868E-01  2.78210973E-03 -3.11000231E-04  2.78213547E-03
  300   --   --    ??   --  --   2.11629599E+00  1.61977574E-02 -5.35283947E-05  1.61983708E-02
  301   --   --    ??   --  --   1.29300219E-01  9.88596234E-04 -1.82736757E-04  9.88607874E-04
  302   --   --    ??   --  --   4.30096959E-01  3.28834757E-03 -1.51089738E-03  3.28852247E-03
  303   --   --    ??   --  --   1.11629591E-01  8.51624907E-04 -2.55310087E-04  8.51672110E-04
------------------------------------------------------------------------------------------------
  Sum                            6.42035863E+03  3.25308322E+02 -1.07841830E-11  1.92000000E+02
```

critic2 took 39.1 s, reading the grids included, with 16 threads (AMD EPYC).

The basins hold 192.001 of the cell's 192 valence electrons, and fill 951.40 of its 951.40 Å³. An atom's charge is the valence count that the calculation gives it, less the electrons N in its basin. Its radius is that of a sphere of the basin's volume.

| Site | Atoms | Fractional position | Valence | N | Charge (e) | Volume (Å³) | Radius (Å) |
| --- | --- | --- | --- | --- | --- | --- | --- |
| Li1 | 1 | 0.142 0.613 0.053 | 3 | 2.176 | +0.824 | 4.62 | 1.03 |
| Li2 | 1 | 0.260 0.360 0.702 | 3 | 2.184 | +0.816 | 5.14 | 1.07 |
| Li3 | 1 | 0.591 0.734 0.226 | 3 | 2.183 | +0.817 | 5.13 | 1.07 |
| Li4 | 1 | 0.049 0.851 0.103 | 3 | 2.186 | +0.814 | 5.12 | 1.07 |
| Li5 | 1 | 0.091 0.721 0.831 | 3 | 2.186 | +0.814 | 5.13 | 1.07 |
| Li6 | 1 | 0.773 0.384 0.095 | 3 | 2.184 | +0.816 | 5.15 | 1.07 |
| Li7 | 1 | 0.800 0.295 0.313 | 3 | 2.184 | +0.816 | 5.12 | 1.07 |
| Li8 | 1 | 0.864 0.146 0.746 | 3 | 2.184 | +0.816 | 5.11 | 1.07 |
| Li9 | 1 | 0.677 0.546 0.363 | 3 | 2.184 | +0.816 | 5.11 | 1.07 |
| Li10 | 1 | 0.983 0.951 0.182 | 3 | 2.183 | +0.817 | 5.13 | 1.07 |
| Li11 | 1 | 0.479 0.933 0.789 | 3 | 2.185 | +0.815 | 5.10 | 1.07 |
| Li12 | 1 | 0.931 0.039 0.666 | 3 | 2.184 | +0.816 | 5.12 | 1.07 |
| Li13 | 1 | 0.891 0.113 0.450 | 3 | 2.184 | +0.816 | 5.12 | 1.07 |
| Li14 | 1 | 0.721 0.465 0.579 | 3 | 2.184 | +0.816 | 5.10 | 1.07 |
| Li15 | 1 | 0.284 0.326 0.406 | 3 | 2.184 | +0.816 | 5.11 | 1.07 |
| Li16 | 1 | 0.500 0.896 0.493 | 3 | 2.184 | +0.816 | 5.10 | 1.07 |
| Li17 | 1 | 0.323 0.257 0.623 | 3 | 2.184 | +0.816 | 5.11 | 1.07 |
| Li18 | 1 | 0.373 0.188 0.840 | 3 | 2.184 | +0.816 | 5.15 | 1.07 |
| Li19 | 1 | 0.838 0.209 0.529 | 3 | 2.184 | +0.816 | 5.10 | 1.07 |
| Li20 | 1 | 0.195 0.515 0.269 | 3 | 2.183 | +0.817 | 5.14 | 1.07 |
| Li21 | 1 | 0.437 0.066 0.059 | 3 | 2.176 | +0.824 | 4.78 | 1.04 |
| Li22 | 1 | 0.532 0.824 0.710 | 3 | 2.183 | +0.817 | 5.13 | 1.07 |
| Li23 | 1 | 0.864 0.199 0.232 | 3 | 2.184 | +0.816 | 5.14 | 1.07 |
| Li24 | 1 | 0.376 0.170 0.138 | 3 | 2.184 | +0.816 | 5.10 | 1.07 |
| Li25 | 1 | 0.651 0.632 0.146 | 3 | 2.184 | +0.816 | 5.10 | 1.07 |
| Li26 | 1 | 0.440 0.000 0.572 | 3 | 2.184 | +0.816 | 5.11 | 1.07 |
| Li27 | 1 | 0.073 0.760 0.320 | 3 | 2.184 | +0.816 | 5.12 | 1.07 |
| Li28 | 1 | 0.145 0.611 0.753 | 3 | 2.183 | +0.817 | 5.12 | 1.07 |
| Li29 | 1 | 0.405 0.080 0.356 | 3 | 2.184 | +0.816 | 5.12 | 1.07 |
| Li30 | 1 | 0.257 0.418 0.189 | 3 | 2.183 | +0.817 | 5.12 | 1.07 |
| Li31 | 1 | 0.765 0.393 0.796 | 3 | 2.184 | +0.816 | 5.10 | 1.07 |
| Li32 | 1 | 0.649 0.576 0.659 | 3 | 2.184 | +0.816 | 5.11 | 1.07 |
| Li33 | 1 | 0.614 0.647 0.443 | 3 | 2.184 | +0.816 | 5.12 | 1.07 |
| Li34 | 1 | 0.990 0.954 0.882 | 3 | 2.177 | +0.823 | 4.61 | 1.03 |
| Li35 | 1 | 0.011 0.861 0.399 | 3 | 2.184 | +0.816 | 5.11 | 1.07 |
| Li36 | 1 | 0.220 0.432 0.486 | 3 | 2.184 | +0.816 | 5.11 | 1.07 |
| Li37 | 1 | 0.043 0.792 0.615 | 3 | 2.184 | +0.816 | 5.11 | 1.07 |
| Li38 | 1 | 0.702 0.505 0.876 | 3 | 2.176 | +0.824 | 4.77 | 1.04 |
| Li39 | 1 | 0.113 0.675 0.536 | 3 | 2.183 | +0.817 | 5.10 | 1.07 |
| Li40 | 1 | 0.467 0.981 0.276 | 3 | 2.184 | +0.816 | 5.14 | 1.07 |
| Zr1 | 1 | 0.540 0.825 0.005 | 12 | 12.559 | -0.559 | 32.17 | 1.97 |
| Zr2 | 1 | 0.329 0.269 0.922 | 12 | 13.100 | -1.100 | 39.90 | 2.12 |
| Zr3 | 1 | 0.805 0.297 0.012 | 12 | 13.107 | -1.107 | 39.98 | 2.12 |
| Zr4 | 1 | 0.593 0.742 0.930 | 12 | 12.575 | -0.575 | 32.33 | 1.98 |
| Ti1 | 1 | 0.205 0.505 0.971 | 12 | 11.624 | +0.376 | 16.03 | 1.56 |
| Ti2 | 1 | 0.928 0.061 0.964 | 12 | 11.626 | +0.374 | 16.04 | 1.56 |

The density also has 257 maxima away from the nuclei, whose 30.08 electrons a cell belong to no atom here. The largest holds 0.82.

For an error bar the charges were found again in r²SCAN with lighter settings: 500 eV, an 8×4×1 mesh, a grid of 48×90×768 points and no rVV10.

```
* Integrated atomic properties
# Integrable properties 1 to 4
# Id   cp   ncp   Name  Z   mult     Volume            Pop             Lap          electrons
  1    1    1      Li   3   --   3.14566903E+01  2.17814005E+00 -7.83009145E-03  2.17807613E+00
  2    2    2      Li   3   --   3.49254306E+01  2.18446357E+00  1.52080260E-03  2.18544045E+00
  3    3    3      Li   3   --   3.50853274E+01  2.18643994E+00 -8.63610717E-04  2.18620582E+00
  4    4    4      Li   3   --   3.47453388E+01  2.18627975E+00 -5.95615569E-03  2.18740941E+00
  5    5    5      Li   3   --   3.49252777E+01  2.18775566E+00 -7.61681499E-03  2.18798800E+00
  6    6    6      Li   3   --   3.52777492E+01  2.18788597E+00  5.85545539E-03  2.18790390E+00
  7    7    7      Li   3   --   3.48415943E+01  2.18513431E+00 -3.47030181E-03  2.18567829E+00
  8    8    8      Li   3   --   3.47879927E+01  2.18522406E+00 -5.51494913E-03  2.18578289E+00
  9    9    9      Li   3   --   3.47082335E+01  2.18524191E+00 -4.78545289E-03  2.18518932E+00
  10   10   10     Li   3   --   3.50408812E+01  2.18542525E+00 -4.82975747E-03  2.18628339E+00
  11   11   11     Li   3   --   3.47384772E+01  2.18921570E+00 -1.33188591E-02  2.18712224E+00
  12   12   12     Li   3   --   3.48247377E+01  2.18466580E+00 -2.54679048E-03  2.18557067E+00
  13   13   13     Li   3   --   3.47376352E+01  2.18486079E+00 -3.77637296E-03  2.18498520E+00
  14   14   14     Li   3   --   3.47200769E+01  2.18638609E+00 -1.21970320E-02  2.18556625E+00
  15   15   15     Li   3   --   3.46935108E+01  2.18482549E+00 -6.96967521E-03  2.18489266E+00
  16   16   16     Li   3   --   3.47312118E+01  2.18500763E+00 -3.04241009E-03  2.18569677E+00
  17   17   17     Li   3   --   3.47155407E+01  2.18468638E+00 -5.26434297E-03  2.18522602E+00
  18   18   18     Li   3   --   3.50478617E+01  2.18802652E+00 -4.78698956E-02  2.18590140E+00
  19   19   19     Li   3   --   3.47347887E+01  2.18600066E+00 -7.76226429E-03  2.18613144E+00
  20   20   20     Li   3   --   3.49712181E+01  2.18471831E+00 -2.11438733E-03  2.18554059E+00
  21   21   21     Li   3   --   3.24050988E+01  2.17976316E+00 -1.36996829E-02  2.17636091E+00
  22   22   22     Li   3   --   3.48098698E+01  2.18481065E+00 -1.25207784E-02  2.18436266E+00
  23   23   23     Li   3   --   3.49962047E+01  2.18448376E+00  2.42251497E-04  2.18538595E+00
  24   24   24     Li   3   --   3.49166550E+01  2.18689238E+00 -3.11572656E-03  2.18768179E+00
  25   25   25     Li   3   --   3.47884904E+01  2.18724449E+00 -1.44061278E-02  2.18686307E+00
  26   26   26     Li   3   --   3.48451827E+01  2.18667769E+00 -1.25025914E-02  2.18675966E+00
  27   27   27     Li   3   --   3.47973326E+01  2.18346256E+00 -1.42172693E-03  2.18484063E+00
  28   28   28     Li   3   --   3.47297424E+01  2.18484597E+00 -1.52022493E-03  2.18496818E+00
  29   29   29     Li   3   --   3.47971108E+01  2.18431235E+00 -7.36487559E-04  2.18544436E+00
  30   30   30     Li   3   --   3.49241141E+01  2.18580404E+00 -2.70709164E-03  2.18600466E+00
  31   31   31     Li   3   --   3.46351571E+01  2.18489905E+00 -4.72375604E-03  2.18555353E+00
  32   32   32     Li   3   --   3.48494447E+01  2.18844757E+00 -5.83483621E-03  2.18615564E+00
  33   33   33     Li   3   --   3.47970251E+01  2.18541256E+00 -5.09456261E-03  2.18540096E+00
  34   34   34     Li   3   --   3.14588330E+01  2.17905268E+00  2.09616880E-03  2.17873401E+00
  35   35   35     Li   3   --   3.47103740E+01  2.18449620E+00 -2.05429420E-03  2.18550369E+00
  36   36   36     Li   3   --   3.47223820E+01  2.18454507E+00 -7.20960149E-03  2.18504694E+00
  37   37   37     Li   3   --   3.48643039E+01  2.18634249E+00 -4.95559652E-03  2.18618160E+00
  38   38   38     Li   3   --   3.22540502E+01  2.17580200E+00 -1.28696809E-03  2.17599908E+00
  39   39   39     Li   3   --   3.46445543E+01  2.18510483E+00 -7.29858283E-03  2.18469997E+00
  40   40   40     Li   3   --   3.48702470E+01  2.18459450E+00 -5.08466033E-03  2.18490679E+00
  41   41   41     Ti   22  --   1.11167793E+02  2.07632917E+01  1.49576980E-02  1.17041716E+01
  42   42   42     Ti   22  --   1.11200204E+02  2.08817806E+01  7.13560400E-02  1.17045665E+01
  43   43   43     Zr   40  --   2.17955926E+02  3.90402415E+01  1.10919672E-01  1.25560141E+01
  44   44   44     Zr   40  --   2.65348933E+02  3.96522635E+01 -2.14720326E-02  1.30230020E+01
  45   45   45     Zr   40  --   2.65780545E+02  3.94136114E+01 -1.80979008E-01  1.30288547E+01
  46   46   46     Zr   40  --   2.18071707E+02  3.90965220E+01 -4.05650265E-02  1.25651339E+01
  47    --   --    ??   --  --   8.44340423E-02  1.93840064E-03  5.05988022E-02  1.93825511E-03
  48    --   --    ??   --  --   3.75078521E+01  2.94127788E-01  8.64608963E-04  2.94484427E-01
  49    --   --    ??   --  --   2.91839065E+01  2.26350067E-01  3.16262948E-03  2.26241138E-01
  50    --   --    ??   --  --   1.49239985E+01  1.18082726E-01  2.63031096E-03  1.17981505E-01
  51    --   --    ??   --  --   5.26903264E+01  4.18582809E-01  5.72868947E-03  4.18192831E-01
  52    --   --    ??   --  --   6.32735752E+01  4.89540055E-01  4.93565930E-03  4.90112021E-01
  53    --   --    ??   --  --   5.40499511E+01  4.20450477E-01  9.43114783E-03  4.20186064E-01
  54    --   --    ??   --  --   6.99571468E+00  5.54932468E-02  3.58306950E-05  5.54400161E-02
  55    --   --    ??   --  --   5.32079278E+01  4.15344964E-01  7.23021326E-03  4.15776427E-01
  56    --   --    ??   --  --   3.27787504E+01  2.59807204E-01  6.91950071E-03  2.60145775E-01
  57    --   --    ??   --  --   2.76655423E+01  2.18444909E-01  5.30457071E-03  2.18225706E-01
  58    --   --    ??   --  --   1.73960308E+01  1.37233315E-01 -4.22442407E-03  1.37125686E-01
  59    --   --    ??   --  --   1.51631874E+01  1.16301726E-01  1.40450660E-02  1.16260954E-01
  60    --   --    ??   --  --   2.63725403E+01  2.07368004E-01  9.30129558E-04  2.07186645E-01
  61    --   --    ??   --  --   1.42675890E+01  1.12691942E-01  1.94630228E-03  1.12563551E-01
  62    --   --    ??   --  --   1.48205155E+01  1.16261913E-01 -3.20809582E-03  1.16379682E-01
  63    --   --    ??   --  --   1.47720820E+01  1.16447351E-01  1.55887958E-03  1.16362137E-01
  64    --   --    ??   --  --   2.01453854E+01  1.55568551E-01  4.73836038E-03  1.55463242E-01
  65    --   --    ??   --  --   1.57589352E+01  1.21524306E-01  5.09653063E-05  1.21638839E-01
  66    --   --    ??   --  --   1.98328754E+01  1.51835343E-01 -5.56907016E-04  1.51990102E-01
  67    --   --    ??   --  --   5.42889110E+00  4.28462116E-02  3.20368946E-03  4.28061544E-02
  68    --   --    ??   --  --   4.92416357E+01  3.80157080E-01  6.06736410E-03  3.80003994E-01
  69    --   --    ??   --  --   2.63372409E+01  2.04408924E-01  1.98239148E-03  2.04286412E-01
  70    --   --    ??   --  --   3.28859552E+01  2.58504115E-01 -2.03898405E-03  2.58752514E-01
  71    --   --    ??   --  --   9.22612003E+00  6.97103289E-02 -9.03094767E-04  6.97813734E-02
  72    --   --    ??   --  --   1.63493813E+01  1.28556242E-01  1.70717431E-03  1.28396776E-01
  73    --   --    ??   --  --   1.55393298E+01  1.21848186E-01  1.79497218E-03  1.21702121E-01
  74    --   --    ??   --  --   1.77632520E+01  1.36100607E-01  7.26082628E-03  1.36023483E-01
  75    --   --    ??   --  --   7.98490168E+00  6.27599079E-02 -3.15813280E-03  6.28573222E-02
  76    --   --    ??   --  --   1.59933700E+01  1.21637356E-01  1.66908064E-03  1.21789398E-01
  77    --   --    ??   --  --   1.05278441E+01  8.26387714E-02  3.78965561E-03  8.25274617E-02
  78    --   --    ??   --  --   1.02351257E+01  8.01522069E-02  4.55407716E-03  8.00888609E-02
  79    --   --    ??   --  --   1.88050047E+01  1.47327704E-01  5.93301919E-03  1.47180645E-01
  80    --   --    ??   --  --   1.03235509E+01  8.06779125E-02  1.38796493E-03  8.06057980E-02
  81    --   --    ??   --  --   7.18691474E+00  5.63648827E-02  1.92893643E-03  5.62880433E-02
  82    --   --    ??   --  --   1.09183258E+01  8.54938001E-02  2.72547905E-03  8.54477989E-02
  83    --   --    ??   --  --   1.53002289E+01  1.17296186E-01 -1.80957067E-03  1.17403969E-01
  84    --   --    ??   --  --   1.73511650E+01  1.35883025E-01  1.01718415E-03  1.36015689E-01
  85    --   --    ??   --  --   1.04851505E+01  8.23110891E-02  2.16975850E-03  8.21955266E-02
  86    --   --    ??   --  --   9.80004067E+00  7.68684365E-02 -1.98266586E-04  7.69912167E-02
  87    --   --    ??   --  --   7.86490600E+00  6.17210735E-02 -2.07119654E-04  6.16736189E-02
  88    --   --    ??   --  --   1.53333132E+01  1.20365223E-01  2.21263604E-04  1.20218183E-01
  89    --   --    ??   --  --   1.97032251E+01  1.54652820E-01  3.06926091E-03  1.54446532E-01
  90    --   --    ??   --  --   1.85355833E+01  1.45232330E-01  7.94672453E-04  1.45072602E-01
  91    --   --    ??   --  --   1.45027416E+01  1.12983393E-01 -3.78582201E-04  1.13049848E-01
  92    --   --    ??   --  --   1.53629535E+01  1.19994459E-01 -1.47575599E-03  1.20082695E-01
  93    --   --    ??   --  --   1.92126975E+01  1.50164768E-01 -9.49099225E-04  1.50016435E-01
  94    --   --    ??   --  --   7.49267477E+00  5.92147311E-02 -2.27282787E-03  5.93221176E-02
  95    --   --    ??   --  --   1.08577113E+01  8.48821773E-02  2.93625085E-03  8.47836485E-02
  96    --   --    ??   --  --   1.24433796E+01  9.71056412E-02  1.34199488E-03  9.70115669E-02
  97    --   --    ??   --  --   1.98365679E+00  1.56235486E-02  2.28445417E-03  1.56419795E-02
  98    --   --    ??   --  --   1.19077730E+01  9.33228082E-02  3.52183925E-05  9.32143888E-02
  99    --   --    ??   --  --   9.13307123E+00  7.13631952E-02 -1.25707616E-03  7.14541027E-02
  100   --   --    ??   --  --   1.37474906E+01  1.08057538E-01  2.21547648E-03  1.08201210E-01
  101   --   --    ??   --  --   1.24573367E+01  9.73415168E-02  2.31724963E-03  9.72759192E-02
  102   --   --    ??   --  --   1.44589444E+01  1.14108480E-01  5.49524936E-04  1.13953226E-01
  103   --   --    ??   --  --   1.22406307E+01  9.56210693E-02  1.96330528E-03  9.56305083E-02
  104   --   --    ??   --  --   1.15026660E+01  9.02194160E-02 -2.10132218E-03  9.00971827E-02
  105   --   --    ??   --  --   1.54371761E+01  1.20404304E-01 -3.18157061E-03  1.20556007E-01
  106   --   --    ??   --  --   1.25527851E+01  9.85005752E-02  7.52060601E-04  9.83825952E-02
  107   --   --    ??   --  --   2.00108407E+01  1.55888533E-01  5.22762174E-03  1.55791221E-01
  108   --   --    ??   --  --   5.78106051E+00  4.56388212E-02  1.02027404E-03  4.55895973E-02
  109   --   --    ??   --  --   5.19751087E+00  4.08882801E-02  1.12591791E-03  4.08395554E-02
  110   --   --    ??   --  --   1.16094206E+01  9.14570187E-02  4.09226906E-03  9.13684358E-02
  111   --   --    ??   --  --   6.60641778E+00  5.19058475E-02 -1.05451098E-03  5.18558939E-02
  112   --   --    ??   --  --   1.00217883E+01  7.85527162E-02  1.16512162E-03  7.84556076E-02
  113   --   --    ??   --  --   1.91207161E+01  1.50641868E-01 -7.80962279E-04  1.50492759E-01
  114   --   --    ??   --  --   4.51578524E+00  3.51883973E-02  1.94241417E-03  3.51619629E-02
  115   --   --    ??   --  --   1.50255622E+01  1.16943679E-01 -1.02918302E-04  1.17057397E-01
  116   --   --    ??   --  --   7.88583015E+00  6.16362169E-02  1.88480723E-03  6.17053153E-02
  117   --   --    ??   --  --   8.05321872E+00  6.29640182E-02  1.91653404E-04  6.28857532E-02
  118   --   --    ??   --  --   1.55450408E+01  1.22424485E-01  1.80104900E-03  1.22468218E-01
  119   --   --    ??   --  --   1.74674224E+01  1.36681757E-01 -5.81307849E-04  1.36540086E-01
  120   --   --    ??   --  --   2.57803204E+01  2.02284527E-01 -9.96331297E-04  2.02028385E-01
  121   --   --    ??   --  --   1.07853260E+01  8.43369118E-02 -6.97906673E-04  8.42464013E-02
  122   --   --    ??   --  --   1.10704269E+01  8.68011634E-02  3.40245781E-04  8.67037809E-02
  123   --   --    ??   --  --   1.19493928E+01  9.38232698E-02  9.59783375E-04  9.37129140E-02
  124   --   --    ??   --  --   8.07384554E+00  6.32812413E-02  1.79758855E-03  6.31973292E-02
  125   --   --    ??   --  --   1.51241331E+01  1.17950632E-01  9.86564518E-04  1.18057545E-01
  126   --   --    ??   --  --   1.04510515E+01  8.21151574E-02 -8.53898574E-03  8.20712738E-02
  127   --   --    ??   --  --   4.30166956E+00  3.37961271E-02  5.55776612E-04  3.38573516E-02
  128   --   --    ??   --  --   1.13942423E+01  8.90554091E-02  3.65381773E-04  8.90178272E-02
  129   --   --    ??   --  --   1.28315555E+01  9.97366664E-02  8.88287195E-04  9.99026520E-02
  130   --   --    ??   --  --   9.36359281E+00  7.29501164E-02  4.74564620E-03  7.28788921E-02
  131   --   --    ??   --  --   1.38084720E+01  1.08669115E-01  4.26021194E-04  1.08788629E-01
  132   --   --    ??   --  --   4.14569818E+00  3.25450497E-02  1.20156493E-03  3.26000315E-02
  133   --   --    ??   --  --   1.74409487E+00  1.35889579E-02  6.90779290E-04  1.35829414E-02
  134   --   --    ??   --  --   1.17558309E+01  9.19455360E-02  2.42444528E-04  9.18390297E-02
  135   --   --    ??   --  --   1.69500734E+01  1.32201547E-01 -3.73647710E-04  1.32073606E-01
  136   --   --    ??   --  --   9.92514939E+00  7.76812953E-02 -1.56028385E-03  7.76838904E-02
  137   --   --    ??   --  --   1.21712101E+01  9.56645568E-02  3.75867015E-03  9.57956625E-02
  138   --   --    ??   --  --   1.18363928E+01  9.32311480E-02 -2.40773506E-03  9.31094438E-02
  139   --   --    ??   --  --   9.19754923E+00  7.22876240E-02  4.73260408E-04  7.21887385E-02
  140   --   --    ??   --  --   1.22377298E+01  9.54312388E-02 -3.12063442E-04  9.54911155E-02
  141   --   --    ??   --  --   8.77982671E+00  6.92601756E-02  4.86927087E-04  6.91801566E-02
  142   --   --    ??   --  --   1.06236726E+01  8.30559459E-02  6.91882840E-04  8.31447878E-02
  143   --   --    ??   --  --   9.48374676E+00  7.45329246E-02  7.63029561E-04  7.44389460E-02
  144   --   --    ??   --  --   1.26975315E+01  9.94749899E-02 -2.40914238E-04  9.93701434E-02
  145   --   --    ??   --  --   6.03044710E+00  4.71951266E-02 -9.21129802E-04  4.71412720E-02
  146   --   --    ??   --  --   7.97023353E+00  6.24660613E-02  1.95876944E-03  6.24850088E-02
  147   --   --    ??   --  --   5.33404373E+00  4.16586416E-02  2.18795576E-03  4.16106589E-02
  148   --   --    ??   --  --   2.84037267E+00  2.24092763E-02  1.29940551E-03  2.23783806E-02
  149   --   --    ??   --  --   7.03683396E+00  5.51383304E-02 -4.06014354E-04  5.50719562E-02
  150   --   --    ??   --  --   1.24422006E+01  9.72742964E-02 -4.62078539E-04  9.71781739E-02
  151   --   --    ??   --  --   1.85408947E+01  1.45543826E-01  6.82254407E-05  1.45358444E-01
  152   --   --    ??   --  --   1.03805427E+01  8.12110287E-02  4.64180178E-04  8.11439763E-02
  153   --   --    ??   --  --   2.48674070E+01  1.94140565E-01  4.49102917E-03  1.94063701E-01
  154   --   --    ??   --  --   1.38615740E+01  1.08647434E-01 -4.65157115E-04  1.08520219E-01
  155   --   --    ??   --  --   9.15851181E+00  7.15937777E-02  9.13837452E-05  7.15298081E-02
  156   --   --    ??   --  --   4.03491342E+00  3.16588895E-02  5.71803927E-05  3.16410490E-02
  157   --   --    ??   --  --   1.11080724E+01  8.68421202E-02 -7.42476289E-04  8.67423306E-02
  158   --   --    ??   --  --   2.47168058E+01  1.93648352E-01 -7.49335608E-04  1.93800084E-01
  159   --   --    ??   --  --   2.96329394E+01  2.31522823E-01 -1.94172587E-03  2.31328768E-01
  160   --   --    ??   --  --   7.27711364E-01  5.63968722E-03 -1.05630681E-04  5.63653746E-03
  161   --   --    ??   --  --   2.76473052E+01  2.16522627E-01  1.92190923E-03  2.16286680E-01
  162   --   --    ??   --  --   1.82625706E+01  1.42518711E-01  2.96379789E-03  1.42646828E-01
  163   --   --    ??   --  --   1.34003694E+01  1.04363236E-01  3.35288978E-04  1.04464299E-01
  164   --   --    ??   --  --   1.11515432E+01  8.67919904E-02 -6.72705317E-04  8.67104995E-02
  165   --   --    ??   --  --   1.20733766E+01  9.42663534E-02 -5.83075389E-03  9.44161310E-02
  166   --   --    ??   --  --   9.07422039E+00  7.14787268E-02  8.76152533E-04  7.13820559E-02
  167   --   --    ??   --  --   2.55150517E+00  2.00115935E-02  1.21288539E-03  2.00397110E-02
  168   --   --    ??   --  --   1.19419870E+01  9.33759868E-02 -7.29877609E-04  9.32972077E-02
  169   --   --    ??   --  --   5.20006981E+00  4.07816248E-02  2.32910070E-04  4.07280480E-02
  170   --   --    ??   --  --   5.64527391E+00  4.42438852E-02  6.91517731E-04  4.42659737E-02
  171   --   --    ??   --  --   1.54778444E+01  1.20851895E-01  4.52565093E-04  1.20773385E-01
  172   --   --    ??   --  --   2.56326566E+00  1.99116870E-02  3.88406344E-04  1.98978175E-02
  173   --   --    ??   --  --   5.51176561E+00  4.33217369E-02  2.18627428E-03  4.32694193E-02
  174   --   --    ??   --  --   9.27509834E+00  7.29408574E-02  1.72358925E-03  7.28489036E-02
  175   --   --    ??   --  --   7.08049733E+00  5.52214085E-02  1.09659783E-03  5.52141793E-02
  176   --   --    ??   --  --   1.53853624E+01  1.20397637E-01 -1.34321827E-03  1.20390397E-01
  177   --   --    ??   --  --   1.74967292E+01  1.36678683E-01  5.49781189E-04  1.36568956E-01
  178   --   --    ??   --  --   1.69178618E+01  1.31822004E-01  2.46073364E-04  1.31808496E-01
  179   --   --    ??   --  --   8.19689476E+00  6.40581454E-02  1.80685563E-04  6.41472794E-02
  180   --   --    ??   --  --   7.83438984E+00  6.16110816E-02  2.70450209E-04  6.15320164E-02
  181   --   --    ??   --  --   1.01411433E+01  7.93099097E-02  1.79675445E-03  7.93745171E-02
  182   --   --    ??   --  --   6.45197713E+00  5.01769662E-02  1.82575743E-03  5.02052861E-02
  183   --   --    ??   --  --   1.24990613E+01  9.79575577E-02  8.54807765E-04  9.78695783E-02
  184   --   --    ??   --  --   9.18702499E+00  7.17857462E-02 -2.39411498E-03  7.18521220E-02
  185   --   --    ??   --  --   8.76221063E+00  6.85656753E-02 -1.17474195E-03  6.84778195E-02
  186   --   --    ??   --  --   8.92462133E+00  6.96201897E-02  1.80099684E-03  6.97400627E-02
  187   --   --    ??   --  --   3.41807319E+00  2.70538507E-02  4.06214383E-04  2.70165525E-02
  188   --   --    ??   --  --   6.60627271E+00  5.15044106E-02 -6.61294495E-04  5.14616189E-02
  189   --   --    ??   --  --   1.62945029E+01  1.27476655E-01  1.39863977E-04  1.27320537E-01
  190   --   --    ??   --  --   4.53603169E+00  3.54404864E-02  1.32428136E-03  3.53987093E-02
  191   --   --    ??   --  --   3.38713628E+01  2.64215204E-01  7.59994647E-03  2.64009288E-01
  192   --   --    ??   --  --   9.17794750E+00  7.22838545E-02  1.15628547E-03  7.23135034E-02
  193   --   --    ??   --  --   1.40312734E+01  1.09216692E-01  6.41758164E-04  1.09332799E-01
  194   --   --    ??   --  --   3.92304730E+00  3.06968610E-02 -2.87181546E-03  3.06729266E-02
  195   --   --    ??   --  --   6.28703119E+00  4.93797904E-02  8.30803854E-05  4.93265686E-02
  196   --   --    ??   --  --   7.23312534E+00  5.62625734E-02 -6.26941384E-04  5.62262544E-02
  197   --   --    ??   --  --   3.27145495E+00  2.55461942E-02 -1.70027526E-05  2.55834339E-02
  198   --   --    ??   --  --   7.47539103E+00  5.83725356E-02  1.04981286E-03  5.84336076E-02
  199   --   --    ??   --  --   5.09956111E+00  3.98368887E-02  6.47628262E-04  3.98749618E-02
  200   --   --    ??   --  --   1.04787454E+00  8.23322242E-03 -4.35293375E-04  8.22306084E-03
  201   --   --    ??   --  --   7.09454754E+00  5.57486464E-02 -4.02162057E-04  5.56788586E-02
  202   --   --    ??   --  --   9.22264713E+00  7.19480542E-02  1.67919064E-03  7.18459495E-02
  203   --   --    ??   --  --   2.91040981E+01  2.26648251E-01  1.55300282E-03  2.26678276E-01
  204   --   --    ??   --  --   1.62017387E+01  1.26974562E-01 -3.00893401E-04  1.26868452E-01
  205   --   --    ??   --  --   1.15128317E+01  9.02327916E-02  2.44528191E-04  9.01137179E-02
  206   --   --    ??   --  --   3.50080158E+00  2.75100797E-02  2.54186441E-04  2.74730955E-02
  207   --   --    ??   --  --   8.90980763E+00  6.98140633E-02  4.24820920E-04  6.97785193E-02
  208   --   --    ??   --  --   7.48046281E+00  5.86959919E-02  2.82867071E-04  5.86509598E-02
  209   --   --    ??   --  --   3.14082532E+00  2.45103649E-02  1.92989130E-05  2.45229960E-02
  210   --   --    ??   --  --   9.26158077E+00  7.23271317E-02 -2.47710065E-03  7.22683410E-02
  211   --   --    ??   --  --   1.49487264E+01  1.16263741E-01 -2.94791955E-04  1.16166928E-01
  212   --   --    ??   --  --   1.16411761E+01  9.09240358E-02 -5.52460344E-04  9.08148639E-02
  213   --   --    ??   --  --   1.60676076E+01  1.25142983E-01  7.61158517E-05  1.25300370E-01
  214   --   --    ??   --  --   9.11176770E+00  7.07526153E-02 -1.34758280E-03  7.07049867E-02
  215   --   --    ??   --  --   3.69392808E+00  2.88720791E-02  4.93466810E-05  2.88432900E-02
  216   --   --    ??   --  --   2.32358513E+00  1.77444867E-02  2.36371081E-03  1.77671814E-02
  217   --   --    ??   --  --   8.48933795E+00  6.60907333E-02  4.66234739E-04  6.61753721E-02
  218   --   --    ??   --  --   1.04221637E+01  8.11942916E-02  2.35747498E-04  8.11844464E-02
  219   --   --    ??   --  --   4.73659246E+00  3.70787558E-02  6.65204130E-05  3.70748016E-02
  220   --   --    ??   --  --   9.65969371E+00  7.54413277E-02 -1.28490322E-04  7.55228349E-02
  221   --   --    ??   --  --   6.03167615E+00  4.71164173E-02  2.77083366E-04  4.70761775E-02
  222   --   --    ??   --  --   2.49714074E+00  1.96968643E-02  5.95400041E-04  1.96694981E-02
  223   --   --    ??   --  --   5.62606881E+00  4.41508875E-02 -2.52974158E-03  4.41996461E-02
  224   --   --    ??   --  --   2.68606398E+00  2.09312953E-02 -3.46125495E-05  2.09221995E-02
  225   --   --    ??   --  --   6.22885921E+00  4.85193640E-02 -2.16696844E-04  4.84787086E-02
  226   --   --    ??   --  --   7.15933931E+00  5.60237823E-02 -4.38921285E-06  5.61006671E-02
  227   --   --    ??   --  --   5.29701073E+00  4.12069297E-02  8.41639713E-04  4.11471983E-02
  228   --   --    ??   --  --   1.05656252E+01  8.25776272E-02  4.36875434E-04  8.26766741E-02
  229   --   --    ??   --  --   9.87248261E+00  7.63492235E-02 -2.87761968E-03  7.64554608E-02
  230   --   --    ??   --  --   2.57917059E+01  1.99601900E-01  8.82412108E-04  1.99714217E-01
  231   --   --    ??   --  --   1.25370493E+00  9.75283817E-03 -1.83907049E-04  9.75883124E-03
  232   --   --    ??   --  --   1.24625218E+01  9.71397876E-02  1.39805926E-03  9.70386858E-02
  233   --   --    ??   --  --   6.20999339E+00  4.87779381E-02 -1.43701701E-03  4.87853740E-02
  234   --   --    ??   --  --   7.62887623E+00  5.97208829E-02 -3.31864794E-04  5.96663388E-02
  235   --   --    ??   --  --   4.85581926E+00  3.79979720E-02 -1.22680686E-04  3.79475969E-02
  236   --   --    ??   --  --   7.03689535E+00  5.52822947E-02 -1.08666659E-04  5.52192757E-02
  237   --   --    ??   --  --   4.29362471E+00  3.36700818E-02  1.17851635E-04  3.36284310E-02
  238   --   --    ??   --  --   4.03080025E+00  3.13998947E-02  6.09851830E-04  3.14424731E-02
  239   --   --    ??   --  --   1.13024165E+01  8.73727199E-02  3.18672038E-03  8.73124752E-02
  240   --   --    ??   --  --   3.80825292E+00  2.98417350E-02 -1.55870525E-04  2.98028215E-02
  241   --   --    ??   --  --   1.14579186E+01  8.83688839E-02  7.18130385E-04  8.84947152E-02
  242   --   --    ??   --  --   1.67270511E+01  1.29330558E-01  3.25158263E-05  1.29522112E-01
  243   --   --    ??   --  --   3.46156625E+00  2.70289394E-02 -1.12855556E-03  2.70486161E-02
  244   --   --    ??   --  --   1.76632484E+01  1.38316813E-01 -5.59882122E-04  1.38153048E-01
  245   --   --    ??   --  --   4.28500495E+00  3.35732572E-02 -4.75461532E-05  3.35775937E-02
  246   --   --    ??   --  --   7.49588349E+00  5.87907379E-02 -1.52713205E-04  5.87404743E-02
  247   --   --    ??   --  --   8.66747967E+00  6.75717735E-02 -1.88533735E-03  6.75273792E-02
  248   --   --    ??   --  --   8.03368082E+00  6.28856247E-02  9.32809829E-04  6.28135411E-02
  249   --   --    ??   --  --   1.12122369E+01  8.78804420E-02 -8.99052948E-05  8.78156940E-02
  250   --   --    ??   --  --   5.88463275E+00  4.61019680E-02  1.69212130E-04  4.60453249E-02
  251   --   --    ??   --  --   6.15610164E+00  4.83037389E-02  2.84610948E-04  4.82516317E-02
  252   --   --    ??   --  --   1.11067054E+01  8.66917386E-02 -4.40563751E-04  8.65842897E-02
  253   --   --    ??   --  --   2.31971030E+00  1.82090848E-02 -2.56909715E-04  1.81840162E-02
  254   --   --    ??   --  --   6.26677431E+00  4.88146945E-02 -1.49841714E-04  4.88817743E-02
  255   --   --    ??   --  --   1.91400459E+00  1.49637702E-02  3.55051841E-03  1.49451745E-02
  256   --   --    ??   --  --   2.21704346E+01  1.72743379E-01  4.08607952E-04  1.72988010E-01
  257   --   --    ??   --  --   4.14628724E+00  3.24603306E-02 -4.51619394E-05  3.24292380E-02
  258   --   --    ??   --  --   8.27893990E-01  6.45924719E-03  1.78492535E-03  6.45349125E-03
  259   --   --    ??   --  --   1.13973051E+01  8.86317783E-02  3.44678286E-03  8.85740499E-02
  260   --   --    ??   --  --   4.17012416E+00  3.24543408E-02 -2.48007600E-03  3.24220945E-02
  261   --   --    ??   --  --   1.29718277E+01  1.01709286E-01 -8.09782290E-04  1.01802483E-01
  262   --   --    ??   --  --   3.56198316E+00  2.78199564E-02  3.50909959E-05  2.77859147E-02
  263   --   --    ??   --  --   4.19612025E+00  3.26815848E-02  2.45042678E-04  3.26397899E-02
  264   --   --    ??   --  --   1.41867086E+01  1.09739474E-01 -1.57355920E-03  1.09771133E-01
  265   --   --    ??   --  --   4.26441585E+00  3.33414309E-02 -6.11940941E-04  3.32975154E-02
  266   --   --    ??   --  --   5.74062394E-01  4.48364000E-03  6.39846965E-04  4.47896956E-03
  267   --   --    ??   --  --   2.33233462E+00  1.83036479E-02  1.28810875E-04  1.82799569E-02
  268   --   --    ??   --  --   4.91148126E+00  3.82896323E-02 -2.89804694E-03  3.82615544E-02
  269   --   --    ??   --  --   1.07075187E+01  8.38839881E-02  2.44550110E-04  8.39964792E-02
  270   --   --    ??   --  --   1.91099197E+01  1.48890373E-01  1.45542036E-03  1.49002913E-01
  271   --   --    ??   --  --   8.41173035E+00  6.58031107E-02 -8.64541253E-04  6.57228116E-02
  272   --   --    ??   --  --   2.61390750E+00  2.03467679E-02 -1.46567254E-03  2.03312178E-02
  273   --   --    ??   --  --   1.08047125E+01  8.37960611E-02 -1.40338937E-04  8.39106503E-02
  274   --   --    ??   --  --   1.85083023E+00  1.45719312E-02  5.03046933E-04  1.45554735E-02
  275   --   --    ??   --  --   1.87254540E+00  1.47036367E-02  1.36612155E-05  1.46847150E-02
  276   --   --    ??   --  --   3.02211588E+00  2.36553349E-02 -5.52104146E-05  2.36799359E-02
  277   --   --    ??   --  --   3.26311982E+00  2.55847961E-02 -1.24763067E-05  2.55622439E-02
  278   --   --    ??   --  --   2.50341210E+00  1.95872184E-02  1.68531606E-05  1.95653967E-02
  279   --   --    ??   --  --   9.22453299E+00  7.20538060E-02 -8.18082313E-04  7.19925658E-02
  280   --   --    ??   --  --   3.13280601E+00  2.45429080E-02 -5.18418802E-05  2.45142659E-02
  281   --   --    ??   --  --   4.21583421E+00  3.30769493E-02  3.85738546E-04  3.30512467E-02
  282   --   --    ??   --  --   9.70207420E-01  7.51211408E-03 -9.27373040E-05  7.50570725E-03
  283   --   --    ??   --  --   3.30780495E+00  2.58953190E-02  2.33504199E-05  2.58802673E-02
  284   --   --    ??   --  --   6.39697345E+00  5.02338534E-02  8.67694336E-04  5.01782383E-02
  285   --   --    ??   --  --   6.64949116E+00  5.19350451E-02 -1.38322408E-04  5.18869446E-02
  286   --   --    ??   --  --   2.70353877E+01  2.09881371E-01 -3.53439752E-04  2.09926076E-01
  287   --   --    ??   --  --   1.82731354E+01  1.42148440E-01  2.07007551E-04  1.42199396E-01
  288   --   --    ??   --  --   1.17503962E+01  9.17404133E-02 -7.07864220E-04  9.16306136E-02
  289   --   --    ??   --  --   1.62469305E+01  1.25894785E-01 -2.25990049E-03  1.25825480E-01
  290   --   --    ??   --  --   8.71213138E+00  6.80542556E-02  1.53284277E-03  6.79601068E-02
  291   --   --    ??   --  --   3.32924791E+00  2.60623504E-02  3.31533307E-04  2.60428718E-02
  292   --   --    ??   --  --   4.26979353E+00  3.34156321E-02  3.24544591E-06  3.33766082E-02
  293   --   --    ??   --  --   7.74613629E+00  6.05478040E-02 -1.48712143E-04  6.05000130E-02
  294   --   --    ??   --  --   1.21948729E+01  9.49194580E-02  7.99198102E-04  9.47890837E-02
  295   --   --    ??   --  --   9.31856436E+00  7.17316720E-02  4.29529182E-04  7.17293814E-02
  296   --   --    ??   --  --   1.68240509E+01  1.30853305E-01  8.16549693E-05  1.30708563E-01
  297   --   --    ??   --  --   9.57458703E+00  7.48321482E-02 -9.46679317E-05  7.47649464E-02
  298   --   --    ??   --  --   1.31899945E+01  1.02310276E-01  5.07049232E-05  1.02247505E-01
  299   --   --    ??   --  --   1.11344343E+01  8.66556062E-02  5.53048769E-03  8.67491335E-02
  300   --   --    ??   --  --   2.01515088E+01  1.57433750E-01  1.21602329E-03  1.57313626E-01
  301   --   --    ??   --  --   1.14985437E+01  8.95327791E-02 -6.85923818E-04  8.96469776E-02
  302   --   --    ??   --  --   1.38597438E+01  1.07474568E-01  1.73065156E-03  1.07509631E-01
  303   --   --    ??   --  --   1.07386669E+01  8.31654197E-02 -9.53035987E-04  8.31724279E-02
  304   --   --    ??   --  --   9.41698929E+00  7.36100910E-02  9.14109056E-04  7.36464209E-02
  305   --   --    ??   --  --   4.73849734E+00  3.70066981E-02 -2.78089347E-04  3.69627380E-02
  306   --   --    ??   --  --   7.20951134E+00  5.63252841E-02  8.47475864E-05  5.62563399E-02
  307   --   --    ??   --  --   9.76989896E+00  7.64417009E-02  6.71068527E-04  7.63886401E-02
  308   --   --    ??   --  --   2.02480807E+01  1.56987280E-01 -9.14003785E-04  1.57126345E-01
  309   --   --    ??   --  --   3.57844782E+00  2.78104864E-02 -1.38858125E-03  2.78194524E-02
  310   --   --    ??   --  --   2.55040984E+00  1.99154164E-02 -2.20803438E-05  1.99279016E-02
  311   --   --    ??   --  --   1.80329224E-01  1.40777769E-03 -1.56150441E-04  1.40616794E-03
  312   --   --    ??   --  --   9.13226846E+00  7.12226467E-02  9.79272786E-04  7.12726998E-02
  313   --   --    ??   --  --   1.41063241E+01  1.10209043E-01  2.95414599E-04  1.10337303E-01
  314   --   --    ??   --  --   7.74079206E+00  6.02454308E-02 -4.45169434E-04  6.01991468E-02
  315   --   --    ??   --  --   9.14850809E+00  7.08813087E-02  1.28683805E-05  7.08411382E-02
  316   --   --    ??   --  --   9.57935062E-01  7.53638486E-03  2.40218284E-05  7.53085180E-03
  317   --   --    ??   --  --   2.24271938E+00  1.75729984E-02 -5.16601973E-06  1.75503463E-02
  318   --   --    ??   --  --   3.72126435E+00  2.90080339E-02 -6.87413089E-04  2.90046165E-02
  319   --   --    ??   --  --   1.91486700E+00  1.50139314E-02  1.50689421E-04  1.49948317E-02
  320   --   --    ??   --  --   1.58930554E+01  1.23718613E-01 -3.44935950E-04  1.23849145E-01
  321   --   --    ??   --  --   1.40749985E+00  1.09796256E-02  4.71643263E-05  1.09885975E-02
  322   --   --    ??   --  --   7.38088981E+00  5.68227159E-02 -1.64963662E-03  5.67914653E-02
  323   --   --    ??   --  --   3.10750360E+00  2.42846650E-02  2.13764495E-04  2.42581162E-02
  324   --   --    ??   --  --   4.22903518E+00  3.30397641E-02 -4.25824588E-05  3.29966596E-02
  325   --   --    ??   --  --   5.14511403E-01  4.03049909E-03  1.04366035E-05  4.02713862E-03
  326   --   --    ??   --  --   3.63920510E+00  2.83456496E-02 -1.26560146E-05  2.83741492E-02
  327   --   --    ??   --  --   2.16383076E+00  1.68706510E-02  1.68966899E-04  1.68842505E-02
  328   --   --    ??   --  --   1.58097865E+00  1.23988598E-02 -2.86459815E-05  1.23887757E-02
  329   --   --    ??   --  --   1.99065852E+00  1.54746384E-02 -3.51529621E-05  1.54555665E-02
  330   --   --    ??   --  --   3.09702777E+00  2.40315006E-02  3.49874193E-04  2.40359898E-02
  331   --   --    ??   --  --   9.31507826E+00  7.27057706E-02 -6.16288206E-04  7.27579866E-02
  332   --   --    ??   --  --   9.74230583E+00  7.61279315E-02  1.25100852E-04  7.61353826E-02
  333   --   --    ??   --  --   4.25178999E+00  3.31754615E-02 -2.49862917E-05  3.31334803E-02
  334   --   --    ??   --  --   5.53068331E+00  4.28983865E-02 -4.66498973E-06  4.28790770E-02
  335   --   --    ??   --  --   3.03997881E+01  2.34763796E-01  1.36489500E-03  2.34807866E-01
  336   --   --    ??   --  --   7.47917843E+00  5.79728570E-02 -1.53996091E-03  5.80290330E-02
  337   --   --    ??   --  --   1.32670306E+01  1.02954588E-01  9.40279640E-05  1.02903636E-01
  338   --   --    ??   --  --   2.74547103E+00  2.14630543E-02 -2.84237956E-05  2.14369383E-02
  339   --   --    ??   --  --   4.09744672E+00  3.19569114E-02 -1.32279339E-04  3.19895395E-02
  340   --   --    ??   --  --   9.76263013E+00  7.50979715E-02 -1.11278870E-03  7.50580388E-02
  341   --   --    ??   --  --   4.73228524E+00  3.68458647E-02  2.44107877E-03  3.68099970E-02
  342   --   --    ??   --  --   6.82342258E+00  5.32693033E-02  3.77768303E-04  5.33193770E-02
  343   --   --    ??   --  --   2.73222688E+00  2.12142794E-02  5.41541210E-04  2.12023622E-02
  344   --   --    ??   --  --   8.01613429E+00  6.27707312E-02 -2.02269439E-04  6.26933456E-02
  345   --   --    ??   --  --   3.73865610E+00  2.91477938E-02  3.43372575E-04  2.91166266E-02
  346   --   --    ??   --  --   3.30995424E+00  2.57570258E-02  3.00501087E-04  2.57870413E-02
  347   --   --    ??   --  --   1.01751485E+00  7.94045416E-03 -1.99715847E-04  7.94912306E-03
  348   --   --    ??   --  --   2.77008098E+00  2.15666720E-02 -2.74675157E-05  2.15837038E-02
  349   --   --    ??   --  --   8.55443288E+00  6.62354321E-02  2.31331138E-03  6.62948992E-02
  350   --   --    ??   --  --   6.74319976E-01  5.25398142E-03  2.76106163E-03  5.24708027E-03
  351   --   --    ??   --  --   3.97844510E+00  3.09095642E-02  2.95647008E-03  3.08694814E-02
  352   --   --    ??   --  --   9.61878697E-01  7.54597377E-03  6.21485843E-05  7.53711100E-03
  353   --   --    ??   --  --   3.59738368E+00  2.80724951E-02 -5.88879299E-05  2.80398408E-02
  354   --   --    ??   --  --   4.25650216E+00  3.32056644E-02 -1.71810590E-05  3.31916193E-02
  355   --   --    ??   --  --   7.31719133E+00  5.70880215E-02 -1.69545398E-03  5.70575263E-02
  356   --   --    ??   --  --   3.16550284E-01  2.47164765E-03  2.11488241E-03  2.47693287E-03
  357   --   --    ??   --  --   6.13081420E+00  4.78406728E-02 -2.03131031E-04  4.78789337E-02
  358   --   --    ??   --  --   3.60591381E+00  2.81073660E-02  1.05740683E-04  2.80835897E-02
  359   --   --    ??   --  --   1.61959609E+00  1.26702309E-02 -4.98701532E-06  1.26546253E-02
  360   --   --    ??   --  --   3.63502351E+00  2.83599633E-02  4.40107182E-06  2.83392616E-02
  361   --   --    ??   --  --   3.44249004E+00  2.67641255E-02  2.81945657E-04  2.67507785E-02
  362   --   --    ??   --  --   1.38839818E+00  1.07891492E-02  7.66056891E-05  1.07813937E-02
  363   --   --    ??   --  --   7.41589046E+00  5.75598870E-02 -4.38586936E-04  5.75328722E-02
  364   --   --    ??   --  --   1.91097042E+00  1.48458974E-02  1.07405480E-03  1.48352819E-02
  365   --   --    ??   --  --   6.91546723E+00  5.40504691E-02  7.34649125E-03  5.40141742E-02
  366   --   --    ??   --  --   2.37326990E+00  1.84594007E-02  1.29873316E-03  1.84827867E-02
  367   --   --    ??   --  --   2.22217682E+00  1.73044091E-02 -5.49983577E-05  1.72878941E-02
  368   --   --    ??   --  --   1.95871228E+00  1.52656782E-02  2.46097036E-05  1.52526465E-02
  369   --   --    ??   --  --   1.98361337E+00  1.54364608E-02  5.99742647E-04  1.54183609E-02
  370   --   --    ??   --  --   3.32620646E+00  2.58268953E-02 -4.07623922E-05  2.58183358E-02
  371   --   --    ??   --  --   1.50381413E+01  1.16752498E-01 -1.15982177E-04  1.16693455E-01
  372   --   --    ??   --  --   1.51068338E+00  1.18214043E-02 -2.68518812E-06  1.18062492E-02
  373   --   --    ??   --  --   2.34832814E-01  1.83668710E-03 -2.82099680E-06  1.83448354E-03
  374   --   --    ??   --  --   7.39220719E-01  5.74500707E-03  1.00841621E-03  5.74686251E-03
  375   --   --    ??   --  --   1.18409409E+00  9.19244233E-03  1.88160447E-03  9.20032077E-03
  376   --   --    ??   --  --   4.00855323E+00  3.10997397E-02 -2.16726183E-03  3.10655768E-02
  377   --   --    ??   --  --   2.54373215E+00  1.97125513E-02  3.47988699E-04  1.97011305E-02
  378   --   --    ??   --  --   1.96820289E+00  1.53300917E-02 -2.50977914E-05  1.53422578E-02
  379   --   --    ??   --  --   4.27905307E+00  3.33670023E-02  2.46446249E-06  3.33396319E-02
  380   --   --    ??   --  --   2.10411321E+00  1.63553226E-02 -1.58404776E-05  1.63770144E-02
  381   --   --    ??   --  --   8.31099825E+00  6.46265879E-02  2.26635273E-03  6.46622291E-02
  382   --   --    ??   --  --   2.15854867E-01  1.68336045E-03  6.27562294E-06  1.68181759E-03
  383   --   --    ??   --  --   2.00444185E+00  1.56522470E-02 -1.36822149E-05  1.56331470E-02
  384   --   --    ??   --  --   6.71931783E+00  5.19662637E-02 -4.72566065E-06  5.20067074E-02
  385   --   --    ??   --  --   1.76534512E+00  1.37956096E-02 -1.21169837E-05  1.37793579E-02
  386   --   --    ??   --  --   2.40019572E+00  1.85729431E-02 -9.50063673E-04  1.85916157E-02
  387   --   --    ??   --  --   1.76627127E+00  1.37993259E-02 -1.48959854E-05  1.37895237E-02
  388   --   --    ??   --  --   5.37798503E-01  4.19737039E-03 -1.71143876E-05  4.19862359E-03
  389   --   --    ??   --  --   6.54762567E-01  5.13619508E-03  5.37013598E-06  5.12945752E-03
  390   --   --    ??   --  --   6.11187237E-01  4.74942297E-03  8.95067049E-04  4.74317053E-03
  391   --   --    ??   --  --   1.83087288E+00  1.43035712E-02  1.07472445E-05  1.42934259E-02
  392   --   --    ??   --  --   2.23601353E+00  1.73540949E-02 -3.33585153E-04  1.73354427E-02
  393   --   --    ??   --  --   2.76387721E+00  2.08721668E-02 -1.44896006E-04  2.08637448E-02
  394   --   --    ??   --  --   5.85803918E+00  4.55947277E-02  4.49877187E-04  4.56414064E-02
  395   --   --    ??   --  --   3.20772769E+00  2.49815198E-02 -3.10848112E-05  2.49714056E-02
  396   --   --    ??   --  --   8.14627067E+00  6.34511270E-02 -8.50369687E-04  6.33860969E-02
  397   --   --    ??   --  --   3.37646093E+00  2.62539877E-02 -1.29427491E-04  2.62743726E-02
  398   --   --    ??   --  --   7.59856958E-01  5.90223606E-03  1.20329337E-03  5.90940128E-03
  399   --   --    ??   --  --   3.35756636E+00  2.62413502E-02 -3.41560874E-03  2.62242293E-02
  400   --   --    ??   --  --   3.59133209E-01  2.79329617E-03  9.78615239E-04  2.79027681E-03
  401   --   --    ??   --  --   2.79177902E-01  2.17235696E-03 -2.17458784E-06  2.16987504E-03
  402   --   --    ??   --  --   5.66641030E+00  4.41185073E-02 -2.14816524E-04  4.41155757E-02
  403   --   --    ??   --  --   2.34434959E+00  1.82991639E-02 -3.56564280E-05  1.82828700E-02
  404   --   --    ??   --  --   8.85343434E+00  6.87762591E-02 -9.07623493E-05  6.87786959E-02
  405   --   --    ??   --  --   1.06055846E+00  8.19882077E-03  1.52118634E-03  8.20658563E-03
  406   --   --    ??   --  --   6.75699520E+00  5.25738870E-02  4.19621637E-04  5.25695884E-02
  407   --   --    ??   --  --   4.60589021E-01  3.58142666E-03  1.61101542E-05  3.57859689E-03
  408   --   --    ??   --  --   4.96006300E+00  3.84120807E-02  7.87150657E-04  3.84397356E-02
  409   --   --    ??   --  --   2.18323471E+00  1.70342419E-02 -3.02234229E-04  1.70207444E-02
  410   --   --    ??   --  --   8.90175077E-01  6.99445992E-03  1.23122981E-04  6.98925734E-03
  411   --   --    ??   --  --   9.63685272E+00  7.44457813E-02 -2.11992638E-03  7.44696654E-02
  412   --   --    ??   --  --   4.20165329E+00  3.26507863E-02 -4.79260010E-04  3.26521164E-02
  413   --   --    ??   --  --   8.47056075E+00  6.55467047E-02  4.53841094E-04  6.55345749E-02
  414   --   --    ??   --  --   3.74137888E+00  2.90772729E-02 -2.38579326E-05  2.91104052E-02
  415   --   --    ??   --  --   2.97681309E+00  2.31494774E-02 -1.96731486E-05  2.31762643E-02
  416   --   --    ??   --  --   7.76808214E-01  6.01937874E-03  2.46685475E-03  6.01270312E-03
  417   --   --    ??   --  --   3.64317935E+00  2.84988622E-02 -1.41692054E-03  2.85180412E-02
  418   --   --    ??   --  --   1.83508823E+00  1.43156981E-02 -1.14362148E-05  1.43048073E-02
  419   --   --    ??   --  --   8.00415636E+00  6.22767590E-02  2.84977414E-04  6.22751693E-02
  420   --   --    ??   --  --   3.11891226E+00  2.42449623E-02 -5.93494253E-05  2.42300025E-02
  421   --   --    ??   --  --   3.29694214E-01  2.57091410E-03  2.16038693E-03  2.57348622E-03
  422   --   --    ??   --  --   6.36998495E+00  4.94547705E-02  4.98869034E-04  4.94570512E-02
  423   --   --    ??   --  --   1.81656705E+00  1.37800628E-02 -3.30271083E-05  1.37759708E-02
  424   --   --    ??   --  --   2.18889611E+00  1.70258319E-02  2.32053323E-05  1.70122335E-02
  425   --   --    ??   --  --   7.30859784E-01  5.66274369E-03  2.10016705E-03  5.65610386E-03
  426   --   --    ??   --  --   2.61875261E+00  2.01857557E-02 -7.73454830E-04  2.01914212E-02
  427   --   --    ??   --  --   1.25591029E+00  9.77896350E-03 -2.02984060E-05  9.76530167E-03
  428   --   --    ??   --  --   7.27476045E-01  5.65410053E-03 -9.37654202E-05  5.64954891E-03
  429   --   --    ??   --  --   1.52936528E+00  1.19281593E-02 -9.42552572E-06  1.19191441E-02
  430   --   --    ??   --  --   4.72415910E+00  3.66389081E-02 -5.08807229E-05  3.66797402E-02
  431   --   --    ??   --  --   2.96912141E+00  2.30858329E-02 -1.15805845E-05  2.31038609E-02
  432   --   --    ??   --  --   4.24679283E+00  3.29913656E-02  2.76986897E-05  3.30299927E-02
  433   --   --    ??   --  --   4.65583270E+00  3.62421268E-02 -6.55768913E-05  3.62095860E-02
  434   --   --    ??   --  --   4.10197671E-01  3.19164405E-03 -9.73628903E-06  3.18879187E-03
  435   --   --    ??   --  --   9.85064171E-01  7.61844020E-03  1.57417527E-05  7.62727135E-03
  436   --   --    ??   --  --   5.58356819E+00  4.33369462E-02  1.63304877E-03  4.33108454E-02
  437   --   --    ??   --  --   7.94726335E-01  6.15392041E-03  4.73920622E-04  6.16392021E-03
  438   --   --    ??   --  --   2.90978735E+00  2.25643652E-02 -1.50377249E-04  2.25466122E-02
  439   --   --    ??   --  --   3.79739830E+00  2.93671902E-02  1.69229645E-04  2.94132779E-02
  440   --   --    ??   --  --   1.54996184E+01  1.19915288E-01  2.62931808E-04  1.19956596E-01
  441   --   --    ??   --  --   3.66339540E+00  2.85181762E-02  1.32376139E-03  2.85425344E-02
  442   --   --    ??   --  --   2.45126692E-01  1.90477548E-03  3.28131413E-04  1.90256063E-03
  443   --   --    ??   --  --   3.74377603E+00  2.90187439E-02 -2.81173994E-05  2.90257171E-02
  444   --   --    ??   --  --   5.65618635E-01  4.40543764E-03 -2.55085317E-05  4.40208421E-03
  445   --   --    ??   --  --   3.82892198E+00  2.89659279E-02 -2.97465495E-04  2.89542812E-02
  446   --   --    ??   --  --   4.41113681E-01  3.42195086E-03 -5.93563019E-06  3.41899872E-03
  447   --   --    ??   --  --   2.63364825E+00  2.04631502E-02 -3.24270779E-05  2.04376137E-02
  448   --   --    ??   --  --   8.75243717E+00  6.77485541E-02  9.19458475E-05  6.78546784E-02
  449   --   --    ??   --  --   7.88909244E+00  6.08855256E-02  2.05012093E-03  6.08943636E-02
  450   --   --    ??   --  --   3.03294499E+00  2.35374786E-02 -2.92320447E-05  2.35620705E-02
  451   --   --    ??   --  --   2.70591054E-01  2.10597321E-03  4.03710290E-03  2.10847665E-03
  452   --   --    ??   --  --   4.92052902E+00  3.78870605E-02  3.03133243E-03  3.78560641E-02
  453   --   --    ??   --  --   2.67417910E+00  2.07497132E-02 -1.44335666E-04  2.07790120E-02
  454   --   --    ??   --  --   1.11634688E+01  8.60759676E-02 -1.18490802E-04  8.60809222E-02
  455   --   --    ??   --  --   3.62306907E+00  2.81209667E-02 -2.12363297E-05  2.81479610E-02
  456   --   --    ??   --  --   3.67079474E-01  2.84513626E-03  3.94216079E-04  2.84245422E-03
  457   --   --    ??   --  --   1.71484658E+00  1.33485866E-02 -2.33380676E-05  1.33639157E-02
  458   --   --    ??   --  --   2.06477392E+00  1.60606750E-02 -2.10475609E-05  1.60793569E-02
  459   --   --    ??   --  --   5.29947570E+00  4.09968772E-02  2.37385778E-03  4.10431651E-02
  460   --   --    ??   --  --   1.56928426E+00  1.21427733E-02  1.80172163E-03  1.21314192E-02
  461   --   --    ??   --  --   3.73127825E-01  2.89307457E-03  5.26953953E-04  2.89078844E-03
  462   --   --    ??   --  --   4.02116603E+00  3.12972519E-02  4.64124896E-04  3.13173378E-02
  463   --   --    ??   --  --   1.37856121E+00  1.06740875E-02  6.01451415E-04  1.06878953E-02
  464   --   --    ??   --  --   2.88634494E+00  2.24553649E-02 -2.61154060E-03  2.24680973E-02
  465   --   --    ??   --  --   2.45261544E+00  1.90358618E-02 -3.29076524E-05  1.90566192E-02
  466   --   --    ??   --  --   6.94314234E+00  5.39292668E-02 -1.15031650E-05  5.39103215E-02
  467   --   --    ??   --  --   1.43240085E+00  1.11062236E-02  7.12700412E-04  1.10996279E-02
  468   --   --    ??   --  --   2.50055088E-01  1.93776467E-03  1.22716468E-05  1.93563408E-03
  469   --   --    ??   --  --   7.76878386E-01  5.99922643E-03  1.59181185E-03  6.00415133E-03
  470   --   --    ??   --  --   2.20783188E+00  1.71338267E-02 -3.56226953E-05  1.71472507E-02
  471   --   --    ??   --  --   6.79456015E-01  5.24551088E-03  1.05439340E-03  5.25274027E-03
  472   --   --    ??   --  --   6.47211353E+00  5.01356039E-02  2.00113234E-04  5.01201836E-02
  473   --   --    ??   --  --   3.78439472E-01  2.92969710E-03 -1.14578441E-05  2.92996201E-03
  474   --   --    ??   --  --   8.91304185E-01  6.89208847E-03 -3.60601349E-05  6.89417740E-03
  475   --   --    ??   --  --   7.76463499E-01  6.02032541E-03  4.37531948E-06  6.02531833E-03
  476   --   --    ??   --  --   3.51055650E+00  2.71963422E-02 -1.15947755E-04  2.71742290E-02
  477   --   --    ??   --  --   4.81885306E+00  3.72685536E-02  7.29313695E-04  3.72515697E-02
  478   --   --    ??   --  --   3.88478025E-01  3.01144843E-03 -8.90719468E-06  3.01434696E-03
  479   --   --    ??   --  --   8.45210489E+00  6.51543199E-02  1.14639726E-03  6.51339475E-02
  480   --   --    ??   --  --   3.67268565E+00  2.83629210E-02 -2.59821261E-05  2.83602060E-02
  481   --   --    ??   --  --   2.71003488E+00  2.09872303E-02  2.77280405E-06  2.09968392E-02
  482   --   --    ??   --  --   1.55723431E+00  1.21464364E-02  1.54234307E-04  1.21411471E-02
  483   --   --    ??   --  --   2.68535298E+00  2.07822556E-02  5.44406268E-04  2.07864362E-02
  484   --   --    ??   --  --   1.76838659E+00  1.37176791E-02  5.04732132E-04  1.37004647E-02
  485   --   --    ??   --  --   1.64965365E+00  1.28165061E-02 -1.62696239E-05  1.28277164E-02
  486   --   --    ??   --  --   3.28245749E+00  2.53331350E-02  5.06511339E-04  2.53205742E-02
  487   --   --    ??   --  --   2.50317936E+00  1.93216302E-02 -1.55469849E-03  1.93177835E-02
  488   --   --    ??   --  --   1.51161065E+00  1.17053949E-02  4.94944811E-05  1.17094514E-02
  489   --   --    ??   --  --   4.66442008E+00  3.59719753E-02 -1.33582222E-04  3.59640177E-02
  490   --   --    ??   --  --   1.23606863E+00  9.54277287E-03 -1.94528803E-04  9.53219805E-03
  491   --   --    ??   --  --   2.05608372E+00  1.59236575E-02 -6.67615850E-05  1.59103353E-02
  492   --   --    ??   --  --   3.70791947E+00  2.88264541E-02  1.14176992E-04  2.88134466E-02
  493   --   --    ??   --  --   1.46090966E+00  1.13439589E-02 -1.02481986E-05  1.13538680E-02
  494   --   --    ??   --  --   1.12482036E+00  8.74936118E-03 -4.38962524E-05  8.74591002E-03
  495   --   --    ??   --  --   3.98049550E-01  3.08601112E-03 -1.12326791E-06  3.09060856E-03
  496   --   --    ??   --  --   2.88444062E+00  2.21759491E-02 -5.94068935E-04  2.21725991E-02
  497   --   --    ??   --  --   8.70979117E+00  6.73553349E-02 -9.27313033E-04  6.73386970E-02
  498   --   --    ??   --  --   7.09226070E+00  5.49996865E-02  1.92382451E-04  5.50778527E-02
  499   --   --    ??   --  --   1.55348291E+00  1.20364598E-02 -7.18043336E-04  1.20321107E-02
  500   --   --    ??   --  --   4.31185752E-01  3.32610531E-03  8.33400524E-05  3.32146590E-03
  501   --   --    ??   --  --   8.03211546E-01  6.22188372E-03  3.03601945E-05  6.21983547E-03
  502   --   --    ??   --  --   1.70761037E+00  1.31904056E-02  7.03385043E-05  1.31836733E-02
  503   --   --    ??   --  --   3.85291060E-01  2.98348509E-03 -4.57139926E-06  2.98405903E-03
  504   --   --    ??   --  --   3.96566229E-01  3.05484277E-03  3.69662996E-04  3.05370341E-03
  505   --   --    ??   --  --   2.32057174E+00  1.78944231E-02 -1.86950890E-05  1.79171396E-02
  506   --   --    ??   --  --   1.75838965E+00  1.35930080E-02 -7.30860052E-04  1.35929550E-02
  507   --   --    ??   --  --   3.51777736E-01  2.71218829E-03 -2.64015867E-03  2.71323677E-03
  508   --   --    ??   --  --   2.16702053E+00  1.66314330E-02 -4.39264652E-05  1.66469397E-02
  509   --   --    ??   --  --   2.67904827E-01  2.06940614E-03  6.03904826E-04  2.07174326E-03
  510   --   --    ??   --  --   3.75020833E+00  2.89306272E-02  5.00444724E-06  2.89302227E-02
  511   --   --    ??   --  --   6.37940252E+00  4.92104666E-02  1.74864293E-04  4.91772890E-02
  512   --   --    ??   --  --   2.24105542E+00  1.72240752E-02  7.90852610E-04  1.72231107E-02
  513   --   --    ??   --  --   2.76213982E-01  2.12902700E-03  3.14445143E-05  2.13014522E-03
  514   --   --    ??   --  --   7.20478800E-01  5.60319645E-03 -2.29169372E-06  5.60134443E-03
  515   --   --    ??   --  --   6.53953651E+00  5.04142299E-02 -5.18754003E-04  5.04673055E-02
  516   --   --    ??   --  --   3.29893823E+00  2.54714564E-02  1.11956939E-03  2.54799967E-02
  517   --   --    ??   --  --   2.70697513E-01  2.09751249E-03  2.66874811E-06  2.10040038E-03
  518   --   --    ??   --  --   4.28166889E-01  3.29417249E-03  1.04507466E-03  3.29520930E-03
  519   --   --    ??   --  --   1.48498457E+00  1.14703399E-02  1.36136746E-03  1.14858037E-02
  520   --   --    ??   --  --   6.97888777E+00  5.36001609E-02 -1.30678372E-04  5.35782296E-02
  521   --   --    ??   --  --   4.40992271E+00  3.39570656E-02  1.94037513E-05  3.39484874E-02
  522   --   --    ??   --  --   4.61299457E+00  3.55185838E-02  3.93265329E-05  3.55061640E-02
  523   --   --    ??   --  --   1.62738350E+00  1.25780318E-02 -9.52994687E-05  1.25691429E-02
  524   --   --    ??   --  --   3.93286582E+00  3.02937494E-02  5.19384536E-05  3.02824751E-02
  525   --   --    ??   --  --   3.00948019E+00  2.33059091E-02  1.87678123E-05  2.32949566E-02
  526   --   --    ??   --  --   3.02480923E+00  2.32723376E-02 -6.64931397E-05  2.32599560E-02
  527   --   --    ??   --  --   2.72150514E-01  2.09498875E-03  1.09575321E-03  2.09262403E-03
  528   --   --    ??   --  --   3.14112388E+00  2.41563188E-02 -2.47813110E-05  2.41831699E-02
  529   --   --    ??   --  --   3.91892003E-01  3.00419025E-03  4.34479997E-04  3.00291341E-03
  530   --   --    ??   --  --   1.81727032E-01  1.39614202E-03 -7.77176449E-06  1.39822903E-03
  531   --   --    ??   --  --   7.55029714E-01  5.76915516E-03  1.09314364E-03  5.76604803E-03
  532   --   --    ??   --  --   9.80492279E-01  7.53870156E-03  1.51947202E-05  7.53555863E-03
  533   --   --    ??   --  --   1.30273599E+00  1.00294442E-02  7.36993782E-06  1.00423709E-02
  534   --   --    ??   --  --   1.89957336E-01  1.46461978E-03  1.05638096E-05  1.46426179E-03
  535   --   --    ??   --  --   2.53731362E-01  1.94564043E-03  1.43231425E-03  1.94468756E-03
  536   --   --    ??   --  --   2.05144591E-01  1.57227476E-03  3.60237553E-04  1.57143569E-03
  537   --   --    ??   --  --   6.07701292E-01  4.64637399E-03  3.40545601E-04  4.64760483E-03
  538   --   --    ??   --  --   3.53609643E-01  2.70900390E-03 -1.28199300E-05  2.71165669E-03
  539   --   --    ??   --  --   5.44848062E-01  4.16751585E-03  1.48720962E-04  4.16235352E-03
  540   --   --    ??   --  --   2.39607967E-01  1.83372232E-03  1.61668825E-03  1.83246317E-03
  541   --   --    ??   --  --   6.58686873E-01  5.03767885E-03 -1.98136898E-04  5.03192108E-03
  542   --   --    ??   --  --   4.41799749E-01  3.36586166E-03  4.76155717E-04  3.36209376E-03
  543   --   --    ??   --  --   4.53579965E-01  3.45588331E-03  2.43931648E-03  3.45628376E-03
  544   --   --    ??   --  --   4.82955147E-01  3.68205300E-03  2.78706318E-03  3.67770117E-03
  545   --   --    ??   --  --   4.85369412E-01  3.69567828E-03  2.02620059E-03  3.69281373E-03
  546   --   --    ??   --  --   5.22649504E-01  3.97388342E-03  1.05321245E-03  3.97209643E-03
  547   --   --    ??   --  --   5.99138956E-01  4.54803942E-03 -1.17962626E-04  4.55015550E-03
  548   --   --    ??   --  --   1.10725038E-01  8.43513935E-04  4.52970878E-05  8.42752502E-04
  549   --   --    ??   --  --   6.77720745E-01  5.14187940E-03  4.39657270E-04  5.14678685E-03
  550   --   --    ??   --  --   5.14516114E-01  3.92490176E-03 -1.79101814E-04  3.92140902E-03
  551   --   --    ??   --  --   4.25490438E-01  3.23003798E-03  2.59016065E-03  3.22642439E-03
  552   --   --    ??   --  --   5.09977293E-01  3.88051426E-03 -3.41159276E-04  3.88320088E-03
  553   --   --    ??   --  --   6.24846053E-01  4.72188678E-03 -2.42978497E-04  4.72399788E-03
  554   --   --    ??   --  --   4.54940754E-01  3.46485384E-03  2.12088373E-04  3.46094768E-03
  555   --   --    ??   --  --   4.36218645E-01  3.31110979E-03  2.98611351E-03  3.30766859E-03
  556   --   --    ??   --  --   4.98804420E-01  3.76311963E-03  2.91722200E-03  3.76134049E-03
  557   --   --    ??   --  --   3.26774628E-01  2.46673047E-03  1.51568585E-03  2.46648962E-03
  558   --   --    ??   --  --   4.31498894E-01  3.24041357E-03  2.20261551E-03  3.24530658E-03
  559   --   --    ??   --  --   1.92385111E-01  1.45455892E-03  1.37201592E-03  1.45552578E-03
  560   --   --    ??   --  --   1.74548113E+00  1.30898868E-02  4.52478686E-03  1.30877366E-02
  561   --   --    ??   --  --   2.37693252E+00  1.72564522E-02  6.61006418E-04  1.72736387E-02
  562   --   --    ??   --  --   4.14923252E-01  3.01907166E-03  5.61819665E-04  3.02360356E-03
------------------------------------------------------------------------------------------------
  Sum                            6.42035863E+03  3.16269043E+02 -4.93956460E-12  1.92000003E+02
```

critic2 took 14.8 s, reading the grids included, with 16 threads (AMD EPYC).

The error bar is the size of the change in each element's mean. It covers the settings, but neither the functional nor the choice of how to divide space.

| Element | First run (e) | Lighter settings (e) | ± |
| --- | --- | --- | --- |
| Li | +0.817 | +0.815 | 0.002 |
| Zr | -0.835 | -0.793 | 0.042 |
| Ti | +0.375 | +0.296 | 0.079 |

Hirshfeld's rule divides space otherwise. It shares the density at each point among the atoms in proportion to their free, neutral densities, and usually gives smaller charges. Here it was applied to the smooth valence density of the first run.

```
* Integrated atomic properties
# Integrable properties 1 to 4
# Id   cp   ncp   Name  Z   mult     Volume            Pop             Lap          electrons
  1    1    1      Li   3   --   1.14189866E+02  3.00022553E+00  1.72402199E-01  2.99431190E+00
  2    2    2      Li   3   --   1.39599206E+02  2.99978630E+00 -1.58740365E-04  2.99910166E+00
  3    3    3      Li   3   --   1.40034142E+02  2.99920639E+00 -9.70244213E-05  2.99969432E+00
  4    4    4      Li   3   --   1.38147147E+02  2.99914423E+00  5.73612986E-03  2.99902490E+00
  5    5    5      Li   3   --   1.38332132E+02  2.99999466E+00  5.18473774E-03  2.99844588E+00
  6    6    6      Li   3   --   1.37505356E+02  2.99265082E+00  1.84722201E-02  2.99252006E+00
  7    7    7      Li   3   --   1.39443498E+02  3.00024384E+00  1.95045571E-04  3.00050082E+00
  8    8    8      Li   3   --   1.38992936E+02  2.99952200E+00  2.17364830E-04  2.99986481E+00
  9    9    9      Li   3   --   1.39038529E+02  2.99966185E+00  1.93824125E-04  3.00031879E+00
  10   10   10     Li   3   --   1.39497185E+02  2.99960379E+00 -8.03305274E-05  2.99966806E+00
  11   11   11     Li   3   --   1.38220222E+02  3.00089705E+00  8.20638321E-04  3.00078510E+00
  12   12   12     Li   3   --   1.39360150E+02  2.99987420E+00 -2.26989634E-05  2.99972667E+00
  13   13   13     Li   3   --   1.39129030E+02  2.99946970E+00  3.77802857E-06  2.99957747E+00
  14   14   14     Li   3   --   1.38766172E+02  2.99952589E+00  1.74415935E-04  2.99982906E+00
  15   15   15     Li   3   --   1.39022927E+02  2.99979504E+00  2.50535286E-05  2.99994268E+00
  16   16   16     Li   3   --   1.38865914E+02  3.00000744E+00  6.66379123E-05  3.00011517E+00
  17   17   17     Li   3   --   1.38949994E+02  3.00011760E+00  4.26754618E-05  3.00023397E+00
  18   18   18     Li   3   --   1.37594618E+02  2.99179700E+00  1.90742170E-02  2.99175947E+00
  19   19   19     Li   3   --   1.38641537E+02  3.00104631E+00  3.74994797E-05  3.00031313E+00
  20   20   20     Li   3   --   1.40074357E+02  2.99869319E+00  4.62994206E-05  2.99934601E+00
  21   21   21     Li   3   --   1.19127924E+02  2.98825728E+00  1.46932321E-01  2.98414403E+00
  22   22   22     Li   3   --   1.39605079E+02  2.99901426E+00 -1.27900951E-04  2.99939950E+00
  23   23   23     Li   3   --   1.40054397E+02  2.99957791E+00 -6.50249602E-05  2.99941370E+00
  24   24   24     Li   3   --   1.38522200E+02  3.00160758E+00  3.10848109E-04  3.00105903E+00
  25   25   25     Li   3   --   1.38498913E+02  3.00077978E+00  6.42819937E-04  3.00051513E+00
  26   26   26     Li   3   --   1.38731924E+02  3.00005186E+00  2.38273497E-05  3.00018983E+00
  27   27   27     Li   3   --   1.39503141E+02  3.00231072E+00 -3.90003249E-04  3.00003599E+00
  28   28   28     Li   3   --   1.39003091E+02  3.00093288E+00 -1.69546689E-04  2.99999528E+00
  29   29   29     Li   3   --   1.39155645E+02  3.00025419E+00  2.37654752E-05  2.99967526E+00
  30   30   30     Li   3   --   1.39449749E+02  2.99939341E+00  2.00043792E-04  2.99961533E+00
  31   31   31     Li   3   --   1.38415045E+02  3.00046057E+00  4.53546827E-04  3.00099886E+00
  32   32   32     Li   3   --   1.39223815E+02  2.99989591E+00 -3.13611563E-05  3.00033589E+00
  33   33   33     Li   3   --   1.39086897E+02  3.00026538E+00 -1.05938142E-04  2.99986653E+00
  34   34   34     Li   3   --   1.13948158E+02  3.00014256E+00  1.73530814E-01  2.99486367E+00
  35   35   35     Li   3   --   1.38881377E+02  3.00038607E+00  8.57323199E-05  3.00073333E+00
  36   36   36     Li   3   --   1.39002767E+02  2.99982417E+00 -6.20580126E-05  2.99974289E+00
  37   37   37     Li   3   --   1.38965405E+02  3.00022140E+00 -8.85040067E-05  3.00014897E+00
  38   38   38     Li   3   --   1.18851584E+02  2.98905124E+00  1.48112261E-01  2.98434280E+00
  39   39   39     Li   3   --   1.38748696E+02  3.00006538E+00 -4.92939945E-05  3.00018241E+00
  40   40   40     Li   3   --   1.39980942E+02  3.00036006E+00 -2.17035299E-04  2.99987726E+00
  41   41   41     Ti   22  --   1.20799022E+02  2.18717756E+01 -1.39606839E-01  1.19964588E+01
  42   42   42     Ti   22  --   1.20820737E+02  2.22929775E+01 -1.53269354E-01  1.19964038E+01
  43   43   43     Zr   40  --   1.72688836E+02  3.84788680E+01 -6.06264986E-02  1.20103837E+01
  44   44   44     Zr   40  --   1.81711462E+02  3.87638568E+01 -1.31561003E-01  1.20221925E+01
  45   45   45     Zr   40  --   1.81679373E+02  3.86287285E+01 -1.35975050E-01  1.20230894E+01
  46   46   46     Zr   40  --   1.72497538E+02  4.53079999E+01 -7.03045105E-02  1.20112563E+01
------------------------------------------------------------------------------------------------
  Sum                            6.42035863E+03  3.25308322E+02 -8.69768840E-11  1.92000000E+02
```

critic2 took 69.3 s, reading the grids included, with 16 threads (AMD EPYC).

| Element | Valence | Mean N | Hirshfeld charge (e) | Bader charge (e) |
| --- | --- | --- | --- | --- |
| Li | 3 | 2.998 | +0.002 | +0.817 |
| Zr | 12 | 12.017 | -0.017 | -0.835 |
| Ti | 12 | 11.996 | +0.004 | +0.375 |

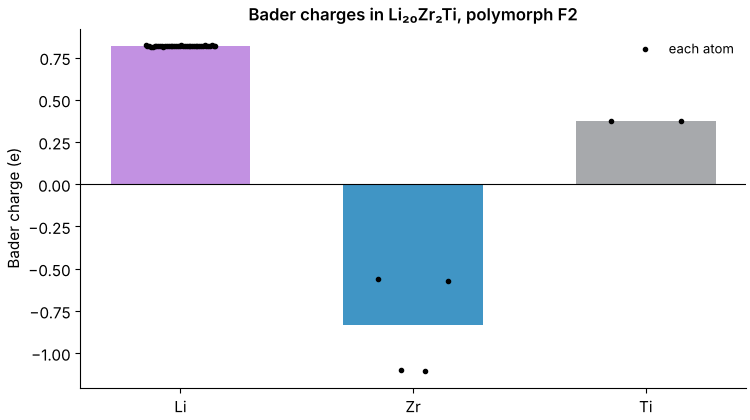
The Bader charge of each atom (dots) and each element's mean (bars).

Neighbours are pairs with no third atom in the sphere that they span, and within 1.2 times either atom's nearest distance, with each distance scaled by the two covalent radii. A contact with under a fifth of the density of the densest one between the same elements is left out, as is one whose line dips twice. Along each pair's straight line the density of all electrons was interpolated, and its least value found. That lies close to the bond critical point of an unbent bond. It is low where closed shells touch, and higher where electrons are shared. Its place divides the distance into two radii.

| Pair | Distance (Å) | In the cell | Least density (e/Å³) | First radius (Å) | Second radius (Å) |
| --- | --- | --- | --- | --- | --- |
| Zr3–Ti1 | 2.972 | 1 | 0.202 | 1.55 | 1.43 |
| Zr2–Ti2 | 2.976 | 1 | 0.202 | 1.55 | 1.43 |
| Zr3–Ti1 | 2.985 | 1 | 0.201 | 1.55 | 1.43 |
| Zr3–Ti2 | 2.986 | 1 | 0.197 | 1.55 | 1.43 |
| Zr2–Ti2 | 2.987 | 1 | 0.200 | 1.55 | 1.43 |
| Zr2–Ti1 | 2.987 | 1 | 0.197 | 1.55 | 1.43 |
| Zr1–Ti1 | 3.007 | 1 | 0.189 | 1.59 | 1.41 |
| Zr4–Ti2 | 3.007 | 1 | 0.188 | 1.59 | 1.41 |
| Zr4–Ti1 | 3.007 | 1 | 0.189 | 1.56 | 1.44 |
| Zr1–Ti2 | 3.008 | 1 | 0.189 | 1.56 | 1.44 |
| Zr1–Ti2 | 3.016 | 1 | 0.188 | 1.57 | 1.45 |
| Zr4–Ti1 | 3.018 | 1 | 0.188 | 1.57 | 1.45 |
| Zr4–Ti2 | 3.035 | 1 | 0.186 | 1.61 | 1.43 |
| Zr1–Ti1 | 3.037 | 1 | 0.186 | 1.61 | 1.43 |
| Zr1–Zr3 | 3.032 | 1 | 0.185 | 1.52 | 1.52 |
| Zr2–Zr4 | 3.034 | 1 | 0.185 | 1.52 | 1.52 |
| Zr1–Zr1 | 3.040 | 1 | 0.196 | 1.52 | 1.52 |
| Zr2–Zr2 | 3.040 | 1 | 0.207 | 1.52 | 1.52 |
| Zr3–Zr3 | 3.040 | 1 | 0.206 | 1.52 | 1.52 |
| Zr4–Zr4 | 3.040 | 1 | 0.196 | 1.52 | 1.52 |
| Zr2–Zr4 | 3.106 | 1 | 0.190 | 1.55 | 1.55 |
| Zr1–Zr3 | 3.109 | 1 | 0.190 | 1.55 | 1.55 |
| Zr1–Zr3 | 3.135 | 1 | 0.187 | 1.57 | 1.57 |
| Zr2–Zr4 | 3.135 | 1 | 0.187 | 1.57 | 1.57 |
| Ti1–Ti2 | 2.965 | 1 | 0.176 | 1.48 | 1.48 |
| Ti1–Ti2 | 2.996 | 1 | 0.173 | 1.50 | 1.50 |
| Ti1–Ti1 | 3.040 | 1 | 0.177 | 1.52 | 1.52 |
| Ti2–Ti2 | 3.040 | 1 | 0.177 | 1.52 | 1.52 |
| Ti1–Ti2 | 3.184 | 1 | 0.164 | 1.59 | 1.59 |
| Li21–Zr3 | 3.206 | 1 | 0.074 | 0.96 | 2.24 |
| Li38–Zr2 | 3.219 | 1 | 0.074 | 0.97 | 2.25 |
| Li34–Zr2 | 3.244 | 1 | 0.074 | 0.97 | 2.27 |
| Li1–Zr3 | 3.246 | 1 | 0.074 | 0.97 | 2.27 |
| Li38–Zr4 | 3.263 | 1 | 0.073 | 0.98 | 2.28 |
| Li34–Zr2 | 3.266 | 1 | 0.074 | 0.95 | 2.32 |
| Li38–Zr2 | 3.270 | 1 | 0.074 | 0.95 | 2.32 |
| Li1–Zr3 | 3.272 | 1 | 0.074 | 0.95 | 2.32 |
| Li1–Zr1 | 3.280 | 1 | 0.074 | 0.95 | 2.33 |
| Li21–Zr3 | 3.280 | 1 | 0.074 | 0.95 | 2.33 |
| Li34–Zr4 | 3.280 | 1 | 0.074 | 0.95 | 2.33 |
| Li21–Zr1 | 3.284 | 1 | 0.073 | 0.95 | 2.33 |
| Li1–Zr1 | 3.293 | 1 | 0.074 | 0.95 | 2.34 |
| Li34–Zr4 | 3.294 | 1 | 0.074 | 0.96 | 2.34 |
| Li1–Li6 | 3.007 | 1 | 0.048 | 1.08 | 1.92 |
| Li34–Li5 | 3.088 | 1 | 0.048 | 1.08 | 2.01 |
| Li1–Li4 | 3.092 | 1 | 0.048 | 1.08 | 2.01 |
| Li21–Li4 | 3.109 | 1 | 0.049 | 1.06 | 2.05 |
| Li38–Li5 | 3.126 | 1 | 0.049 | 1.06 | 2.06 |
| Li21–Li4 | 3.146 | 1 | 0.049 | 1.07 | 2.08 |
| Li38–Li5 | 3.161 | 1 | 0.049 | 1.07 | 2.09 |

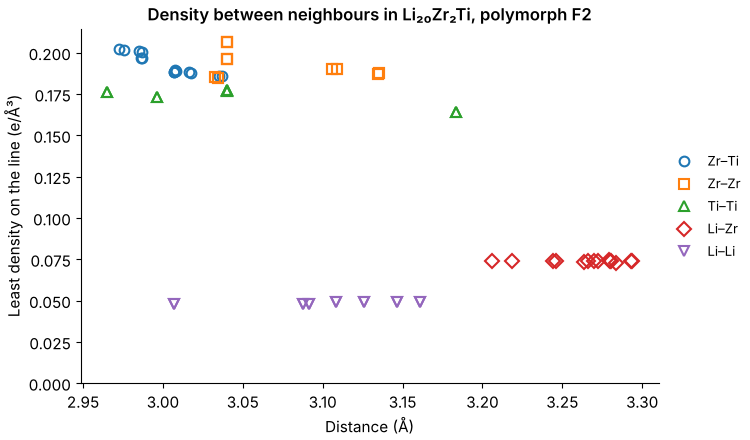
The least electron density on the straight line between each pair of neighbours, against their distance.

This is the density in e/Å³ along the densest contact of each pair of elements, against the share of the way from the first atom to the second.

| Share | Zr–Ti, 2.97 Å | Zr–Zr, 3.04 Å | Ti–Ti, 3.04 Å | Li–Zr, 3.28 Å | Li–Li, 3.11 Å |
| --- | --- | --- | --- | --- | --- |
| 0.15 | 7.58 | 7.14 | 7.46 | 0.604 | 0.758 |
| 0.20 | 3.89 | 3.76 | 3.33 | 0.163 | 0.196 |
| 0.25 | 2.01 | 1.93 | 1.28 | 0.0825 | 0.0752 |
| 0.30 | 0.955 | 0.916 | 0.523 | 0.0746 | 0.053 |
| 0.35 | 0.478 | 0.465 | 0.278 | 0.0792 | 0.0506 |
| 0.40 | 0.293 | 0.288 | 0.204 | 0.0857 | 0.0512 |
| 0.45 | 0.226 | 0.223 | 0.182 | 0.0931 | 0.0519 |
| 0.50 | 0.204 | 0.207 | 0.177 | 0.103 | 0.052 |
| 0.55 | 0.205 | 0.223 | 0.182 | 0.122 | 0.0513 |
| 0.60 | 0.231 | 0.288 | 0.204 | 0.166 | 0.0501 |
| 0.65 | 0.32 | 0.465 | 0.278 | 0.283 | 0.0491 |
| 0.70 | 0.604 | 0.916 | 0.523 | 0.6 | 0.0516 |
| 0.75 | 1.45 | 1.93 | 1.28 | 1.41 | 0.0745 |
| 0.80 | 3.63 | 3.76 | 3.33 | 3.1 | 0.198 |
| 0.85 | 7.79 | 7.14 | 7.46 | 5.96 | 0.764 |

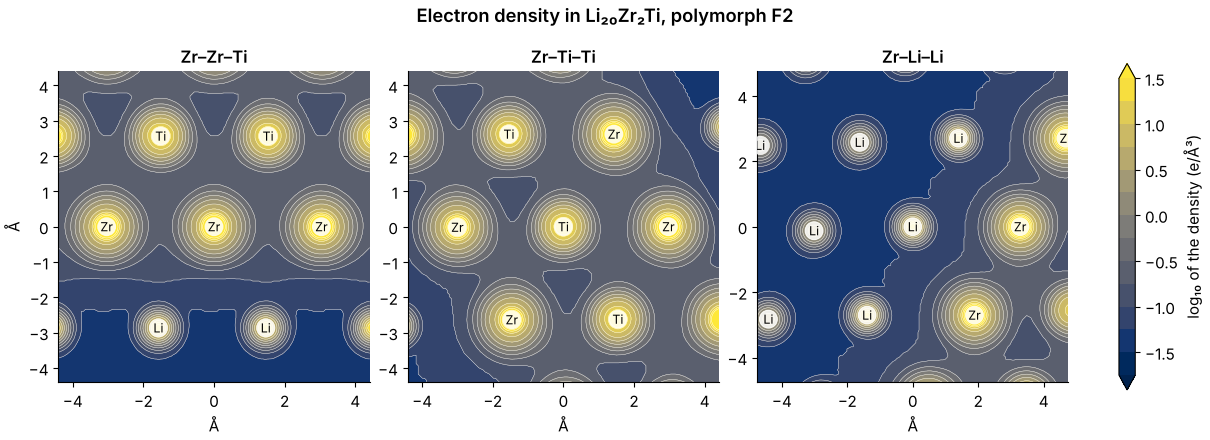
The density of all electrons in planes through Zr–Zr–Ti, Zr–Ti–Ti and Zr–Li–Li, with contours a quarter of a decade apart. Atoms within 0.35 Å of a plane are labelled.

The electron localisation function, ELF, is near 1 where electrons pair, 0.5 in a uniform gas, and near 0 between closed shells. It was found from the smooth valence orbitals on a grid of 18×36×336 points, so it is only qualitative near a nucleus, and means nothing inside the cores. These are its values along the same lines.

| Share | Zr–Ti | Zr–Zr | Ti–Ti | Li–Zr | Li–Li |
| --- | --- | --- | --- | --- | --- |
| 0.25 | 0.78 | 0.79 | 0.55 | 0.02 | 0.01 |
| 0.30 | 0.52 | 0.56 | 0.22 | 0.11 | 0.03 |
| 0.35 | 0.25 | 0.31 | 0.11 | 0.36 | 0.15 |
| 0.40 | 0.15 | 0.19 | 0.14 | 0.47 | 0.41 |
| 0.45 | 0.17 | 0.20 | 0.26 | 0.42 | 0.54 |
| 0.50 | 0.22 | 0.22 | 0.33 | 0.31 | 0.57 |
| 0.55 | 0.20 | 0.20 | 0.25 | 0.18 | 0.53 |
| 0.60 | 0.14 | 0.19 | 0.14 | 0.13 | 0.40 |
| 0.65 | 0.13 | 0.30 | 0.10 | 0.21 | 0.14 |
| 0.70 | 0.26 | 0.57 | 0.23 | 0.46 | 0.02 |
| 0.75 | 0.58 | 0.79 | 0.54 | 0.75 | 0.01 |

| Pair | Mean ELF where the density is least |
| --- | --- |
| Zr–Ti | 0.23 |
| Zr–Zr | 0.20 |
| Ti–Ti | 0.31 |
| Li–Zr | 0.08 |
| Li–Li | 0.11 |

Its maxima above 0.6 that lie over 0.45 Å from every nucleus mark bonding pairs, lone pairs, or the closed outer shell of an anion or a cation. One this close to a heavy atom can lie inside its core. In a void with almost no density the function is unreliable. This is the highest beside each site.

| Nearest site | ELF | Fractional position | Distance (Å) | Next nearest | Its distance (Å) |
| --- | --- | --- | --- | --- | --- |
| Zr4 | 0.88 | 0.611 0.722 0.940 | 0.58 | Ti1 | 2.55 |
| Zr1 | 0.87 | 0.500 0.861 0.994 | 0.62 | Ti2 | 2.48 |
| Zr3 | 0.87 | 0.833 0.250 0.003 | 0.58 | Ti2 | 2.41 |
| Zr2 | 0.87 | 0.278 0.333 0.914 | 0.60 | Li38 | 2.73 |
| Ti1 | 0.84 | 0.056 0.528 0.967 | 0.48 | Zr4 | 2.62 |
| Ti2 | 0.83 | 0.778 0.056 0.967 | 0.50 | Zr1 | 2.64 |
| Li21 | 0.77 | 0.444 0.083 0.095 | 2.01 | Li4 | 2.05 |
| Li38 | 0.76 | 0.722 0.472 0.839 | 2.03 | Li5 | 2.09 |
| Li4 | 0.75 | 0.444 0.083 0.101 | 2.00 | Li24 | 2.11 |
| Li18 | 0.75 | 0.778 0.417 0.839 | 1.97 | Li38 | 2.09 |
| Li25 | 0.75 | 0.056 0.861 0.140 | 2.00 | Li4 | 2.01 |
| Li11 | 0.74 | 0.111 0.694 0.789 | 2.00 | Li28 | 2.01 |
| Li5 | 0.74 | 0.722 0.472 0.833 | 2.05 | Li31 | 2.08 |
| Li6 | 0.74 | 0.333 0.167 0.101 | 1.89 | Li24 | 2.05 |
| Li24 | 0.74 | 0.944 0.944 0.146 | 1.94 | Li10 | 1.98 |
| Li31 | 0.73 | 0.056 0.639 0.789 | 1.91 | Li28 | 1.96 |
| Li28 | 0.73 | 0.167 0.611 0.789 | 1.95 | Li31 | 2.00 |
| Li30 | 0.73 | 0.333 0.139 0.205 | 1.83 | Li23 | 2.03 |
| Li29 | 0.73 | 0.333 0.361 0.339 | 1.85 | Li7 | 2.01 |
| Li16 | 0.73 | 0.500 0.917 0.530 | 2.03 | Li39 | 2.08 |
| Li22 | 0.73 | 0.944 0.056 0.702 | 2.00 | Li12 | 2.01 |
| Li35 | 0.73 | 0.944 0.139 0.384 | 1.80 | Li29 | 2.05 |
| Li2 | 0.73 | 0.833 0.139 0.708 | 1.93 | Li8 | 2.05 |
| Li33 | 0.72 | 0.556 0.917 0.426 | 1.80 | Li35 | 1.97 |
| Li36 | 0.72 | 0.222 0.417 0.449 | 2.02 | Li33 | 2.04 |
| Li26 | 0.72 | 0.389 0.278 0.557 | 1.81 | Li19 | 2.00 |
| Li39 | 0.72 | 0.500 0.917 0.536 | 2.05 | Li26 | 2.07 |
| Li17 | 0.72 | 0.889 0.194 0.601 | 1.89 | Li14 | 1.95 |
| Li10 | 0.72 | 0.056 0.861 0.152 | 1.73 | Li25 | 2.00 |
| Li14 | 0.72 | 0.778 0.194 0.595 | 1.78 | Li17 | 2.02 |
| Li20 | 0.72 | 0.611 0.583 0.292 | 1.89 | Li7 | 2.01 |
| Li40 | 0.72 | 0.444 0.000 0.312 | 2.00 | Li27 | 2.05 |
| Li9 | 0.72 | 0.056 0.778 0.357 | 2.01 | Li27 | 2.06 |
| Li19 | 0.72 | 0.444 0.972 0.530 | 2.02 | Li16 | 2.08 |
| Li3 | 0.72 | 0.389 0.028 0.208 | 1.92 | Li10 | 2.04 |
| Li37 | 0.72 | 0.611 0.583 0.622 | 1.89 | Li32 | 2.03 |
| Li15 | 0.72 | 0.333 0.056 0.423 | 1.79 | Li13 | 1.97 |
| Li27 | 0.72 | 0.444 0.000 0.318 | 2.01 | Li29 | 2.12 |
| Li23 | 0.72 | 0.556 0.111 0.205 | 1.90 | Li10 | 1.91 |
| Li12 | 0.72 | 0.500 0.972 0.643 | 1.94 | Li17 | 1.96 |
| Li7 | 0.72 | 0.722 0.583 0.298 | 1.84 | Li27 | 2.07 |
| Li8 | 0.72 | 0.833 0.139 0.714 | 1.73 | Li2 | 2.01 |
| Li32 | 0.72 | 0.222 0.361 0.667 | 1.93 | Li2 | 1.96 |
| Li13 | 0.72 | 0.444 0.056 0.429 | 1.89 | Li15 | 1.96 |

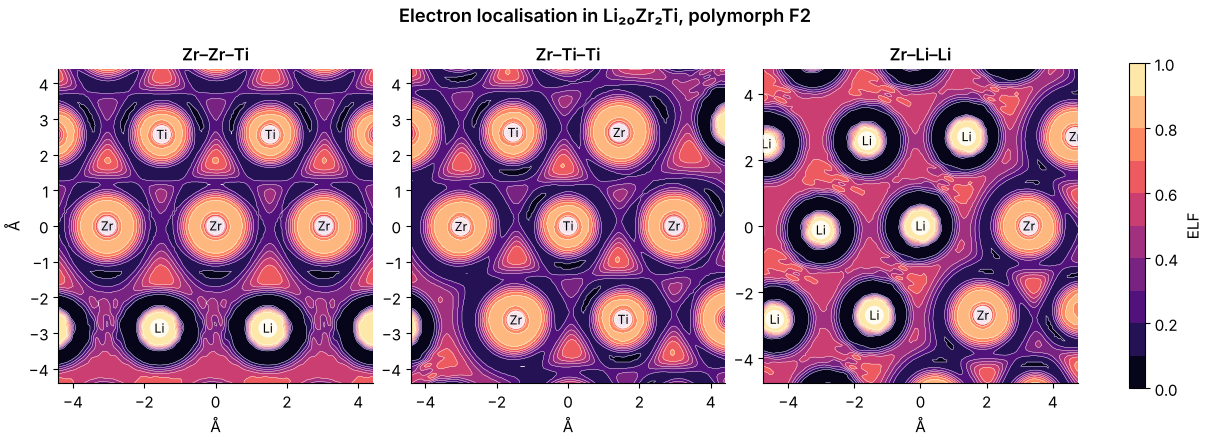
The electron localisation function of the valence electrons in planes through Zr–Zr–Ti, Zr–Ti–Ti and Zr–Li–Li. Atoms within 0.35 Å of a plane are labelled, and values inside their cores mean nothing. Any specks or ragged edges where the density is low are numerical noise.

VASP averages an electron's electrostatic energy in the smooth density over a small sphere round each nucleus. Between atoms of one element, a lower energy tends to bind the core electrons more tightly. It isn't a core level, which also feels exchange and correlation, and the true shape of the atom's own shells inside its sphere. So calculated core levels can split by more or less. These are VASP's values in eV, with the atoms in order of atomic number.

```
 average (electrostatic) potential at core
       1 -44.7862       2 -45.2919       3 -45.2938       4 -45.2486       5 -45.2512
       6 -45.3076       7 -45.2827       8 -45.2795       9 -45.2777      10 -45.2829
      11 -45.2748      12 -45.2825      13 -45.2829      14 -45.2810      15 -45.2776
      16 -45.2781      17 -45.2758      18 -45.3181      19 -45.2741      20 -45.2951
      21 -45.0069      22 -45.2845      23 -45.2980      24 -45.2714      25 -45.2783
      26 -45.2744      27 -45.2816      28 -45.2743      29 -45.2843      30 -45.2894
      31 -45.2682      32 -45.2813      33 -45.2771      34 -44.7811      35 -45.2715
      36 -45.2803      37 -45.2744      38 -45.0041      39 -45.2742      40 -45.2899
      41-107.9199      42-107.9208      43-112.3838      44-112.4086      45-112.4056
      46-112.3807
```

| Site | Energy at the core (eV) | Below the element's mean (eV) | Madelung potential of the Bader charges (V) |
| --- | --- | --- | --- |
| Li1 | -44.786 | -0.46 | -195.03 |
| Li2 | -45.292 | +0.05 | +54.58 |
| Li3 | -45.294 | +0.05 | +47.49 |
| Li4 | -45.249 | +0.01 | -111.32 |
| Li5 | -45.251 | +0.01 | -111.05 |
| Li6 | -45.308 | +0.07 | -124.75 |
| Li7 | -45.283 | +0.04 | +121.75 |
| Li8 | -45.279 | +0.04 | +6.86 |
| Li9 | -45.278 | +0.04 | +149.89 |
| Li10 | -45.283 | +0.04 | -1.97 |
| Li11 | -45.275 | +0.03 | -48.79 |
| Li12 | -45.282 | +0.04 | +88.57 |
| Li13 | -45.283 | +0.04 | +172.62 |
| Li14 | -45.281 | +0.04 | +146.33 |
| Li15 | -45.278 | +0.04 | +165.26 |
| Li16 | -45.278 | +0.04 | +171.92 |
| Li17 | -45.276 | +0.03 | +121.34 |
| Li18 | -45.318 | +0.08 | -125.30 |
| Li19 | -45.274 | +0.03 | +165.14 |
| Li20 | -45.295 | +0.05 | +88.76 |
| Li21 | -45.007 | -0.24 | -185.67 |
| Li22 | -45.285 | +0.04 | +47.11 |
| Li23 | -45.298 | +0.06 | +54.52 |
| Li24 | -45.271 | +0.03 | -59.13 |
| Li25 | -45.278 | +0.04 | -49.20 |
| Li26 | -45.274 | +0.03 | +149.67 |
| Li27 | -45.282 | +0.04 | +126.36 |
| Li28 | -45.274 | +0.03 | -2.45 |
| Li29 | -45.284 | +0.04 | +146.56 |
| Li30 | -45.289 | +0.05 | +6.67 |
| Li31 | -45.268 | +0.03 | -59.35 |
| Li32 | -45.281 | +0.04 | +94.42 |
| Li33 | -45.277 | +0.03 | +171.96 |
| Li34 | -44.781 | -0.46 | -195.14 |
| Li35 | -45.272 | +0.03 | +163.31 |
| Li36 | -45.280 | +0.04 | +172.55 |
| Li37 | -45.274 | +0.03 | +126.16 |
| Li38 | -45.004 | -0.24 | -186.00 |
| Li39 | -45.274 | +0.03 | +163.11 |
| Li40 | -45.290 | +0.05 | +94.65 |
| Zr1 | -112.384 | -0.01 | -251.84 |
| Zr2 | -112.409 | +0.01 | -241.30 |
| Zr3 | -112.406 | +0.01 | -241.22 |
| Zr4 | -112.381 | -0.01 | -251.82 |
| Ti1 | -107.920 | 0.00 | -275.62 |
| Ti2 | -107.921 | 0.00 | -275.61 |

The Madelung potentials are Ewald sums over point charges at the other nuclei. A higher one binds electrons more tightly, but it leaves out the atom's own charge and the shapes of its neighbours, so it need not follow small shifts. Their energy, E = ½ Σ qV, is 20.27 eV per atom with the Bader charges.

Maxima of the density away from the nuclei hold 0.654 electrons per atom, which are counted for no atom.

## Thermal expansion and heat capacity of polymorph F2

The phonons here are calculated in the learned interatomic potential that was used for the structure search.

A harmonic crystal doesn't expand. A real one does because its frequencies change with strain, so that straining it can lower the phonons' free energy at the cost of some elastic energy. Two routes are taken. The first expands to first order about the static structure, which gives every direction. The second finds the least of the free energy over several volumes, which also gives the bulk modulus against temperature, but it keeps the static shape of the cell at each volume. Neither includes the change of frequency that the phonons' own amplitudes bring.

Polymorph F2's values are those of ordering F2-1 (P1, 46 atoms) alone. It stands for 100% of the weight at 300 K, which is its own and that of any other orderings that weren't calculated and are assigned to it. It is periodic, so disorder among the sites isn't included.

### Polymorph F2

The ordering (P1, 46 atoms) was taken from DFT and relaxed again in the learned potential, since phonons need a structure at rest in the forces that are used. Its volume went from 20.683 to 20.327 Å³ per atom, a change of −1.7%, and the furthest that an atom moved within the cell was 0.092 Å. The conventional cell is then a = 3.061, b = 5.858 and c = 54.013 Å, with α = 90.2°, β = 90.0° and γ = 74.9°.

The force constants come from moving each of the 46 atoms of the primitive cell by ±0.02 Å along three axes, in a supercell of 3266 atoms whose shortest repeat is 36.1 Å. On a mesh of 24×12×2 wave vectors, which avoids Γ, the frequencies reach 9.97 THz and average 6.44 THz. The lowest is 0.20 THz, so none is imaginary.

The mesh's modes are spread as follows, per atom of the crystal. Each mode is divided among the elements by their shares of its kinetic energy.

| Frequency (THz) | All | Li | Ti | Zr |
| --- | --- | --- | --- | --- |
| 0.00 to 0.33 | 0.0005 | 0.0001 | 0.0001 | 0.0003 |
| 0.33 to 0.66 | 0.0024 | 0.0008 | 0.0003 | 0.0013 |
| 0.66 to 1.00 | 0.0055 | 0.0025 | 0.0006 | 0.0023 |
| 1.00 to 1.33 | 0.0089 | 0.0050 | 0.0008 | 0.0031 |
| 1.33 to 1.66 | 0.0135 | 0.0080 | 0.0010 | 0.0045 |
| 1.66 to 1.99 | 0.0217 | 0.0121 | 0.0016 | 0.0080 |
| 1.99 to 2.33 | 0.0346 | 0.0187 | 0.0025 | 0.0133 |
| 2.33 to 2.66 | 0.0451 | 0.0248 | 0.0032 | 0.0172 |
| 2.66 to 2.99 | 0.0651 | 0.0319 | 0.0042 | 0.0290 |
| 2.99 to 3.32 | 0.0725 | 0.0409 | 0.0027 | 0.0289 |
| 3.32 to 3.66 | 0.0781 | 0.0541 | 0.0028 | 0.0213 |
| 3.66 to 3.99 | 0.0925 | 0.0708 | 0.0056 | 0.0161 |
| 3.99 to 4.32 | 0.1144 | 0.0922 | 0.0070 | 0.0152 |
| 4.32 to 4.65 | 0.1402 | 0.1179 | 0.0062 | 0.0161 |
| 4.65 to 4.99 | 0.1722 | 0.1440 | 0.0077 | 0.0205 |
| 4.99 to 5.32 | 0.1459 | 0.1224 | 0.0070 | 0.0165 |
| 5.32 to 5.65 | 0.1538 | 0.1277 | 0.0099 | 0.0162 |
| 5.65 to 5.98 | 0.1213 | 0.1043 | 0.0078 | 0.0092 |
| 5.98 to 6.32 | 0.1301 | 0.1075 | 0.0176 | 0.0050 |
| 6.32 to 6.65 | 0.1326 | 0.1098 | 0.0176 | 0.0052 |
| 6.65 to 6.98 | 0.1515 | 0.1205 | 0.0230 | 0.0080 |
| 6.98 to 7.31 | 0.1352 | 0.1331 | 0.0011 | 0.0010 |
| 7.31 to 7.65 | 0.1297 | 0.1291 | 0.0001 | 0.0005 |
| 7.65 to 7.98 | 0.1304 | 0.1300 | 0.0001 | 0.0004 |
| 7.98 to 8.31 | 0.1225 | 0.1222 | 0.0000 | 0.0003 |
| 8.31 to 8.64 | 0.1201 | 0.1198 | 0.0000 | 0.0003 |
| 8.64 to 8.98 | 0.1442 | 0.1438 | 0.0000 | 0.0003 |
| 8.98 to 9.31 | 0.1934 | 0.1930 | 0.0000 | 0.0003 |
| 9.31 to 9.64 | 0.2166 | 0.2162 | 0.0000 | 0.0004 |
| 9.64 to 9.97 | 0.1055 | 0.1053 | 0.0000 | 0.0002 |

#### Heat capacity and entropy

With x = hν/kT, a mode adds k·x²eˣ/(eˣ − 1)² to the heat capacity, k[x/(eˣ − 1) − ln(1 − e⁻ˣ)] to the entropy, and hν/2 + kT ln(1 − e⁻ˣ) to the free energy. These are averaged over the mesh, and given per atom. The mean square frequency is 46.27 THz², which corresponds to a Debye temperature of (h/k)·√(5⟨ν²⟩/3) = 421 K.

| T (K) | Free energy (meV) | Energy (meV) | Entropy (k) | Cv (k) | Cv (J/(g K)) |
| --- | --- | --- | --- | --- | --- |
| 0 | 39.96 | 39.96 | 0.0000 | 0.0000 | 0.0000 |
| 30 | 39.93 | 40.05 | 0.0448 | 0.1289 | 0.0668 |
| 40 | 39.87 | 40.22 | 0.1008 | 0.2761 | 0.1430 |
| 50 | 39.75 | 40.54 | 0.1822 | 0.4660 | 0.2414 |
| 75 | 39.06 | 42.12 | 0.4723 | 1.0033 | 0.5198 |
| 100 | 37.67 | 44.81 | 0.8290 | 1.4816 | 0.7676 |
| 125 | 35.48 | 48.42 | 1.2008 | 1.8451 | 0.9559 |
| 150 | 32.50 | 52.69 | 1.5617 | 2.1083 | 1.0923 |
| 200 | 24.33 | 62.56 | 2.2182 | 2.4368 | 1.2625 |
| 250 | 13.52 | 73.48 | 2.7833 | 2.6182 | 1.3564 |
| 300 | 0.45 | 85.01 | 3.2710 | 2.7260 | 1.4123 |
| 350 | −14.58 | 96.92 | 3.6967 | 2.7946 | 1.4479 |
| 400 | −31.33 | 109.06 | 4.0731 | 2.8407 | 1.4717 |
| 450 | −49.62 | 121.38 | 4.4096 | 2.8730 | 1.4884 |
| 500 | −69.29 | 133.81 | 4.7136 | 2.8964 | 1.5006 |
| 600 | −112.26 | 158.91 | 5.2447 | 2.9274 | 1.5167 |
| 700 | −159.45 | 184.23 | 5.6975 | 2.9464 | 1.5265 |
| 800 | −210.28 | 209.68 | 6.0918 | 2.9588 | 1.5329 |
| 900 | −264.31 | 235.21 | 6.4408 | 2.9674 | 1.5374 |
| 1000 | −321.19 | 260.81 | 6.7538 | 2.9735 | 1.5405 |

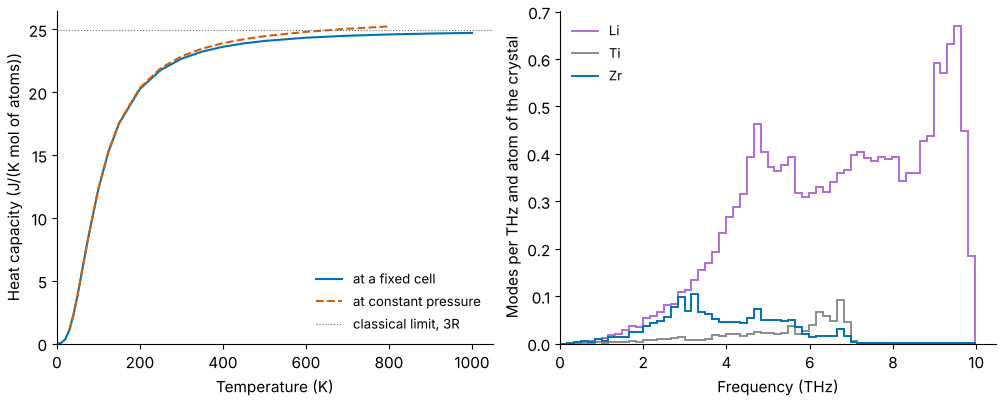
The lattice's heat capacity in F2 (left), and the density of the phonons from which it comes, divided among the elements by their shares of each mode's kinetic energy (right). The curve at constant pressure ends before the strain from warming passes 1.7% in the mean or 3% in one direction.

#### Stiffness

The cell was strained by ±0.6% in each of the six Voigt directions, with shears as engineering strains, and its atoms were relaxed each time. x, y and z are the Cartesian axes in which the conventional cell's unit vectors are a = (1.000, 0.006, −0.002), b = (0.255, 0.967, −0.006), c = (0.002, 0.002, 1.000). Stresses are in GPa, and positive in tension.

| Strain | xx | yy | zz | yz | xz | xy | Energy (meV/atom) | Largest shift (Å) |
| --- | --- | --- | --- | --- | --- | --- | --- | --- |
| +xx | 0.221 | 0.089 | 0.075 | −0.015 | 0.000 | 0.000 | 0.083 | 0.016 |
| −xx | −0.220 | −0.084 | −0.073 | 0.016 | 0.000 | 0.000 | 0.083 | 0.018 |
| +yy | 0.088 | 0.246 | 0.063 | 0.029 | 0.000 | 0.000 | 0.092 | 0.010 |
| −yy | −0.082 | −0.243 | −0.062 | −0.029 | 0.000 | 0.000 | 0.091 | 0.010 |
| +zz | 0.072 | 0.062 | 0.138 | 0.002 | 0.000 | 0.000 | 0.052 | 0.023 |
| −zz | −0.074 | −0.063 | −0.136 | −0.001 | 0.000 | 0.000 | 0.050 | 0.023 |
| +yz | −0.016 | 0.030 | 0.001 | 0.061 | 0.000 | 0.000 | 0.022 | 0.018 |
| −yz | 0.015 | −0.029 | −0.002 | −0.061 | 0.000 | 0.000 | 0.023 | 0.019 |
| +xz | 0.001 | 0.000 | 0.000 | 0.001 | 0.035 | 0.001 | 0.013 | 0.022 |
| −xz | 0.001 | 0.000 | 0.000 | 0.001 | −0.035 | −0.001 | 0.013 | 0.022 |
| +xy | 0.004 | 0.002 | −0.001 | 0.000 | 0.001 | 0.058 | 0.020 | 0.006 |
| −xy | 0.004 | 0.002 | −0.001 | 0.000 | −0.001 | −0.058 | 0.020 | 0.006 |

Each column of the stiffness is the difference between two such stresses over 0.012. So C₁₁ = (0.221 − (−0.220))/0.012 = 36.8 GPa. Making the matrix symmetric and giving it the relaxed structure's symmetry changes no entry by more than 0.2 GPa.

| C (GPa) | xx | yy | zz | yz | xz | xy |
| --- | --- | --- | --- | --- | --- | --- |
| xx | 36.8 | 14.3 | 12.2 | −2.6 | 0.0 | 0.0 |
| yy | 14.3 | 40.7 | 10.4 | 4.9 | 0.0 | 0.0 |
| zz | 12.2 | 10.4 | 22.8 | 0.2 | 0.0 | 0.0 |
| yz | −2.6 | 4.9 | 0.2 | 10.1 | 0.0 | 0.0 |
| xz | 0.0 | 0.0 | 0.0 | 0.0 | 5.8 | 0.2 |
| xy | 0.0 | 0.0 | 0.0 | 0.0 | 0.2 | 9.6 |

Its least eigenvalue is 5.8 GPa, so it resists every strain. Its inverse is the compliance S, and one over the sum of S's upper left nine entries is the static bulk modulus under even pressure, 17.8 GPa.

#### Grüneisen parameters

The force constants were calculated again in each of the twelve strained cells. A mode with eigenvector e and angular frequency ω then has γᵢ = −⟨e|∂D/∂εᵢ|e⟩/(2ω²) = −∂ln ω/∂εᵢ, where D is the dynamical matrix, and its volume parameter is the mean of γ along x, y and z. The optical modes at Γ are these. Modes within 0.005 THz share their mean.

| Mode | THz | Mostly | γ xx | γ yy | γ zz | γ volume |
| --- | --- | --- | --- | --- | --- | --- |
| 4 | 0.39 | Li 72% | −2.97 | 0.56 | 1.53 | −0.29 |
| 5 | 0.51 | Li 73% | 2.15 | −2.32 | 1.81 | 0.55 |
| 6 | 0.61 | Li 99% | −4.69 | 2.82 | 3.29 | 0.47 |
| 7 | 0.76 | Li 73% | 1.37 | 0.63 | −1.16 | 0.28 |
| 8 | 0.83 | Li 99% | 1.06 | −1.29 | 0.53 | 0.10 |
| 9 | 0.98 | Li 95% | −2.54 | 1.32 | 1.94 | 0.24 |
| 10 | 1.20 | Li 83% | −3.59 | 0.07 | 1.70 | −0.60 |
| 11 | 1.24 | Li 99% | 0.58 | 0.34 | −0.87 | 0.01 |
| 12 | 1.30 | Li 95% | 0.39 | −2.44 | 1.68 | −0.12 |
| 13 | 1.55 | Zr 57% | −4.63 | −1.12 | 1.37 | −1.46 |
| 14 | 1.61 | Li 87% | 0.07 | −1.45 | 1.89 | 0.17 |
| 15 | 1.62 | Li 97% | −2.79 | 0.98 | 1.83 | 0.01 |
| 16 | 1.94 | Li 95% | 0.20 | 0.60 | −0.12 | 0.23 |
| 17 | 2.00 | Li 88% | −2.45 | 0.16 | 1.85 | −0.15 |
| 18 | 2.03 | Zr 65% | −0.23 | −1.05 | 1.01 | −0.09 |
| 19 | 2.11 | Li 98% | 0.31 | −1.48 | 2.03 | 0.28 |
| 20 | 2.27 | Li 95% | −2.98 | 0.76 | 1.87 | −0.12 |
| 21 | 2.45 | Li 86% | 0.85 | 0.78 | 0.01 | 0.55 |
| 22 | 2.55 | Li 88% | −0.05 | −1.67 | 1.96 | 0.08 |
| 23 | 2.63 | Li 88% | −2.39 | 0.68 | 1.79 | 0.03 |
| 24 | 2.81 | Li 59% | −3.24 | −0.91 | 1.24 | −0.97 |
| 25 | 2.86 | Zr 68% | −2.22 | −1.03 | 0.14 | −1.04 |
| 26 | 2.86 | Zr 76% | −2.22 | −1.03 | 0.14 | −1.04 |
| 27 | 2.86 | Li 93% | 0.27 | −1.49 | 1.75 | 0.18 |
| 28 | 3.11 | Li 57% | −3.14 | −0.57 | 1.33 | −0.79 |
| 29 | 3.20 | Li 90% | 0.57 | 0.53 | −0.09 | 0.34 |
| 30 | 3.24 | Li 95% | 0.41 | −1.63 | 1.88 | 0.22 |
| 31 | 3.28 | Li 96% | −2.58 | 0.54 | 2.07 | 0.01 |
| 32 | 3.31 | Zr 73% | 0.07 | −0.16 | 0.14 | 0.01 |
| 33 | 3.52 | Li 68% | 0.13 | −1.00 | 1.08 | 0.07 |
| 34 | 3.59 | Li 86% | −1.30 | −0.08 | 0.96 | −0.14 |
| 35 | 3.60 | Li 64% | −1.30 | −0.08 | 0.96 | −0.14 |
| 36 | 3.83 | Li 99% | −0.88 | 0.90 | 0.46 | 0.16 |
| 37 | 3.84 | Li 99% | −0.16 | 0.59 | −0.46 | −0.01 |
| 38 | 3.88 | Li 100% | −3.56 | 2.07 | 1.99 | 0.16 |
| 39 | 3.90 | Li 99% | 0.21 | −1.06 | 1.36 | 0.17 |
| 40 | 3.98 | Li 97% | −2.78 | 2.10 | 1.42 | 0.25 |
| 41 | 3.98 | Li 90% | −0.17 | 0.82 | 0.04 | 0.23 |
| 42 | 4.07 | Li 81% | 0.60 | 0.09 | −0.79 | −0.03 |
| 43 | 4.11 | Li 99% | −3.31 | 2.49 | 1.85 | 0.34 |
| 44 | 4.14 | Li 94% | −2.47 | 1.10 | 1.77 | 0.13 |
| 45 | 4.15 | Li 73% | 0.59 | −0.32 | −0.25 | 0.01 |
| 46 | 4.28 | Li 80% | −2.34 | 1.23 | 1.61 | 0.17 |
| 47 | 4.30 | Li 49% | −0.02 | −1.00 | 1.03 | 0.00 |
| 48 | 4.36 | Ti 50% | −0.28 | −0.08 | 0.77 | 0.14 |
| 49 | 4.41 | Li 98% | −2.51 | 1.38 | 2.07 | 0.31 |
| 50 | 4.42 | Li 96% | 1.09 | 0.47 | −1.35 | 0.07 |
| 51 | 4.49 | Li 97% | 0.45 | −1.46 | 1.80 | 0.26 |
| 52 | 4.51 | Li 96% | −2.87 | 1.77 | 2.14 | 0.35 |
| 53 | 4.61 | Li 97% | 1.07 | 0.73 | −0.36 | 0.48 |
| 54 | 4.67 | Li 96% | −2.58 | 1.56 | 2.12 | 0.37 |
| 55 | 4.74 | Li 96% | 0.41 | −1.48 | 1.84 | 0.25 |
| 56 | 4.75 | Zr 69% | −0.36 | 1.31 | 0.01 | 0.32 |
| 57 | 4.78 | Li 99% | −2.33 | 1.17 | 2.05 | 0.30 |
| 58 | 4.83 | Ti 47% | −1.34 | 1.17 | 1.08 | 0.30 |
| 59 | 4.90 | Li 91% | −0.57 | 0.92 | 0.51 | 0.28 |
| 60 | 4.91 | Li 84% | −0.57 | 0.92 | 0.51 | 0.28 |
| 61 | 4.95 | Li 97% | 0.32 | −1.38 | 1.74 | 0.22 |
| 62 | 5.06 | Li 81% | −1.83 | 0.88 | 1.85 | 0.30 |
| 63 | 5.11 | Li 99% | −2.54 | 1.84 | 2.20 | 0.50 |
| 64 | 5.13 | Li 98% | 0.22 | −1.42 | 1.90 | 0.23 |
| 65 | 5.26 | Li 99% | 0.77 | −0.38 | 0.88 | 0.42 |
| 66 | 5.27 | Li 100% | −2.14 | 1.06 | 2.26 | 0.39 |
| 67 | 5.30 | Li 99% | −0.87 | 0.67 | 1.52 | 0.44 |
| 68 | 5.31 | Li 97% | −0.87 | 0.67 | 1.52 | 0.44 |
| 69 | 5.39 | Li 97% | 0.98 | 0.26 | −0.13 | 0.37 |
| 70 | 5.41 | Li 78% | 0.32 | −0.31 | 1.50 | 0.50 |
| 71 | 5.45 | Zr 62% | −0.23 | 1.06 | 0.72 | 0.51 |
| 72 | 5.49 | Li 98% | −2.40 | 1.22 | 2.30 | 0.37 |
| 73 | 5.50 | Li 99% | −2.40 | 1.22 | 2.30 | 0.37 |
| 74 | 5.55 | Li 99% | 0.39 | −0.35 | 1.62 | 0.55 |
| 75 | 5.63 | Li 97% | 0.09 | −0.18 | 1.00 | 0.30 |
| 76 | 5.67 | Li 100% | −2.44 | 1.55 | 2.34 | 0.49 |
| 77 | 5.68 | Li 100% | −2.24 | 0.99 | 2.53 | 0.42 |
| 78 | 5.73 | Li 99% | 0.16 | −1.03 | 2.33 | 0.49 |
| 79 | 5.83 | Li 100% | −2.39 | 1.43 | 2.36 | 0.47 |
| 80 | 5.84 | Li 99% | −2.11 | 1.04 | 2.52 | 0.49 |
| 81 | 5.88 | Li 98% | 0.37 | 0.74 | 0.17 | 0.43 |
| 82 | 5.93 | Li 98% | 0.84 | 0.45 | 0.23 | 0.51 |
| 83 | 5.94 | Li 100% | −2.29 | 1.25 | 2.33 | 0.43 |
| 84 | 5.95 | Li 100% | −1.99 | 1.18 | 2.29 | 0.49 |
| 85 | 5.97 | Li 98% | 0.67 | 0.50 | 0.43 | 0.53 |
| 86 | 6.03 | Li 100% | −2.15 | 1.32 | 2.31 | 0.49 |
| 87 | 6.03 | Li 100% | −2.22 | 1.31 | 2.43 | 0.50 |
| 88 | 6.07 | Li 100% | −2.05 | 1.17 | 2.35 | 0.49 |
| 89 | 6.09 | Li 100% | −2.33 | 1.19 | 2.43 | 0.43 |
| 90 | 6.12 | Li 97% | 0.02 | 1.10 | 0.31 | 0.47 |
| 91 | 6.23 | Ti 92% | 0.75 | 2.45 | 0.21 | 1.14 |
| 92 | 6.38 | Li 81% | 0.21 | 0.94 | 0.57 | 0.58 |
| 93 | 6.39 | Li 95% | 0.21 | 0.94 | 0.57 | 0.58 |
| 94 | 6.40 | Li 97% | −2.08 | 1.36 | 1.96 | 0.41 |
| 95 | 6.40 | Li 98% | −2.08 | 1.36 | 1.96 | 0.41 |
| 96 | 6.50 | Li 71% | 0.64 | 0.69 | 0.29 | 0.54 |
| 97 | 6.55 | Li 49% | 0.26 | 0.61 | 0.42 | 0.43 |
| 98 | 6.64 | Ti 70% | 0.28 | 0.19 | 0.25 | 0.24 |
| 99 | 6.66 | Li 98% | 0.22 | 1.12 | 0.33 | 0.56 |
| 100 | 6.85 | Li 99% | 0.84 | 0.52 | 0.91 | 0.76 |
| 101 | 6.94 | Li 99% | 0.36 | 0.95 | 0.41 | 0.57 |
| 102 | 7.02 | Li 98% | 0.98 | 0.38 | 0.57 | 0.64 |
| 103 | 7.13 | Li 100% | 0.59 | 0.93 | 0.78 | 0.77 |
| 104 | 7.24 | Li 100% | 0.80 | 0.40 | 0.95 | 0.72 |
| 105 | 7.29 | Li 100% | 0.63 | 0.75 | 0.91 | 0.76 |
| 106 | 7.36 | Li 99% | 0.88 | 0.52 | 0.74 | 0.71 |
| 107 | 7.70 | Li 100% | 0.84 | 0.52 | 1.07 | 0.81 |
| 108 | 8.01 | Li 100% | 0.83 | 0.57 | 1.02 | 0.81 |
| 109 | 8.27 | Li 99% | 0.66 | 0.70 | 1.01 | 0.79 |
| 110 | 8.41 | Li 99% | 0.56 | 0.95 | 0.82 | 0.78 |
| 111 | 8.57 | Li 99% | 0.54 | 0.90 | 1.07 | 0.84 |
| 112 | 8.83 | Li 99% | 0.69 | 1.18 | 0.76 | 0.88 |
| 113 | 8.88 | Li 100% | 0.52 | 1.72 | 0.32 | 0.85 |
| 114 | 8.88 | Li 100% | 0.42 | 1.96 | 0.04 | 0.81 |
| 115 | 8.94 | Li 100% | 0.52 | 2.00 | 0.10 | 0.87 |
| 116 | 9.00 | Li 100% | 0.47 | 2.05 | 0.24 | 0.92 |
| 117 | 9.08 | Li 100% | 0.68 | 1.68 | 0.43 | 0.93 |
| 118 | 9.10 | Li 99% | 0.51 | 1.66 | 0.62 | 0.93 |
| 119 | 9.14 | Li 100% | 0.62 | 1.14 | 0.93 | 0.89 |
| 120 | 9.22 | Li 100% | 0.47 | 1.89 | 0.61 | 0.99 |
| 121 | 9.27 | Li 100% | 0.71 | 1.34 | 0.80 | 0.95 |
| 122 | 9.32 | Li 100% | 0.45 | 1.95 | 0.73 | 1.05 |
| 123 | 9.36 | Li 100% | 0.84 | 1.06 | 1.03 | 0.98 |
| 124 | 9.40 | Li 100% | 0.55 | 1.71 | 0.90 | 1.05 |
| 125 | 9.46 | Li 100% | 0.83 | 1.24 | 1.16 | 1.08 |
| 126 | 9.48 | Li 100% | 0.54 | 1.79 | 0.89 | 1.07 |
| 127 | 9.53 | Li 100% | 0.76 | 1.31 | 0.96 | 1.01 |
| 128 | 9.53 | Li 100% | 0.48 | 1.89 | 0.88 | 1.08 |
| 129 | 9.58 | Li 100% | 0.62 | 1.82 | 0.95 | 1.13 |
| 130 | 9.60 | Li 100% | 0.78 | 1.32 | 1.36 | 1.15 |
| 131 | 9.64 | Li 100% | 0.77 | 1.28 | 1.27 | 1.11 |
| 132 | 9.70 | Li 100% | 0.86 | 1.33 | 1.13 | 1.11 |
| 133 | 9.75 | Li 100% | 0.97 | 0.83 | 1.68 | 1.16 |
| 134 | 9.80 | Li 100% | 0.96 | 1.30 | 1.07 | 1.11 |
| 135 | 9.82 | Li 100% | 0.98 | 0.76 | 1.58 | 1.11 |
| 136 | 9.84 | Li 100% | 0.99 | 1.05 | 1.34 | 1.13 |
| 137 | 9.87 | Li 100% | 0.91 | 0.88 | 1.57 | 1.12 |
| 138 | 9.89 | Li 100% | 0.87 | 1.14 | 1.18 | 1.06 |

Over the whole mesh, with the branches numbered by frequency at each wave vector:

| Branch | Range (THz) | Mean γ | Its standard deviation | Heat capacity at 300 K (k) | Mostly |
| --- | --- | --- | --- | --- | --- |
| 1 | 0.20 to 2.89 | −0.93 | 1.18 | 0.991 | Zr 78% |
| 2 | 0.26 to 2.99 | −1.33 | 1.27 | 0.990 | Zr 78% |
| 3 | 0.41 to 3.16 | −0.89 | 1.19 | 0.987 | Zr 63% |
| 4 | 0.49 to 3.21 | −0.59 | 0.55 | 0.986 | Zr 57% |
| 5 | 0.59 to 3.54 | −0.45 | 0.43 | 0.983 | Zr 53% |
| 6 | 0.65 to 3.86 | −0.14 | 0.36 | 0.981 | Li 47% |
| 7 | 0.79 to 4.11 | −0.09 | 0.34 | 0.979 | Li 65% |
| 8 | 0.99 to 4.45 | −0.15 | 0.33 | 0.978 | Li 78% |
| 9 | 1.00 to 4.53 | −0.09 | 0.43 | 0.977 | Li 74% |
| 10 | 1.19 to 4.57 | −0.10 | 0.35 | 0.976 | Li 81% |
| 11 | 1.30 to 4.59 | −0.14 | 0.35 | 0.975 | Li 82% |
| 12 | 1.43 to 4.61 | −0.07 | 0.27 | 0.974 | Li 84% |
| 13 | 1.52 to 4.66 | −0.10 | 0.31 | 0.973 | Li 82% |
| 14 | 1.62 to 4.70 | −0.08 | 0.34 | 0.972 | Li 77% |
| 15 | 1.72 to 4.74 | −0.06 | 0.34 | 0.971 | Li 72% |
| 16 | 1.90 to 4.76 | 0.00 | 0.28 | 0.970 | Li 77% |
| 17 | 1.96 to 4.82 | 0.02 | 0.24 | 0.969 | Li 73% |
| 18 | 2.03 to 4.83 | 0.04 | 0.24 | 0.968 | Li 75% |
| 19 | 2.13 to 4.87 | 0.05 | 0.26 | 0.967 | Li 75% |
| 20 | 2.32 to 4.94 | 0.08 | 0.22 | 0.966 | Li 74% |
| 21 | 2.49 to 4.99 | 0.09 | 0.21 | 0.965 | Li 78% |
| 22 | 2.55 to 5.02 | 0.09 | 0.23 | 0.964 | Li 79% |
| 23 | 2.62 to 5.20 | 0.12 | 0.20 | 0.963 | Li 81% |
| 24 | 2.76 to 5.23 | 0.10 | 0.25 | 0.962 | Li 81% |
| 25 | 2.83 to 5.31 | 0.13 | 0.22 | 0.961 | Li 81% |
| 26 | 2.87 to 5.34 | 0.16 | 0.22 | 0.960 | Li 78% |
| 27 | 2.92 to 5.38 | 0.14 | 0.25 | 0.960 | Li 76% |
| 28 | 3.08 to 5.42 | 0.16 | 0.23 | 0.959 | Li 78% |
| 29 | 3.14 to 5.46 | 0.21 | 0.18 | 0.958 | Li 77% |
| 30 | 3.22 to 5.50 | 0.22 | 0.18 | 0.957 | Li 80% |
| 31 | 3.32 to 5.52 | 0.24 | 0.20 | 0.956 | Li 77% |
| 32 | 3.41 to 5.54 | 0.24 | 0.19 | 0.955 | Li 79% |
| 33 | 3.50 to 5.58 | 0.24 | 0.17 | 0.954 | Li 85% |
| 34 | 3.58 to 5.60 | 0.25 | 0.19 | 0.954 | Li 84% |
| 35 | 3.61 to 5.62 | 0.28 | 0.19 | 0.953 | Li 82% |
| 36 | 3.72 to 5.67 | 0.29 | 0.22 | 0.952 | Li 80% |
| 37 | 3.73 to 5.69 | 0.29 | 0.18 | 0.951 | Li 83% |
| 38 | 3.77 to 5.71 | 0.31 | 0.19 | 0.950 | Li 84% |
| 39 | 3.82 to 5.76 | 0.34 | 0.21 | 0.949 | Li 82% |
| 40 | 3.85 to 5.88 | 0.34 | 0.18 | 0.948 | Li 85% |
| 41 | 3.87 to 5.98 | 0.35 | 0.19 | 0.947 | Li 84% |
| 42 | 3.92 to 6.08 | 0.36 | 0.18 | 0.946 | Li 84% |
| 43 | 3.95 to 6.12 | 0.37 | 0.18 | 0.945 | Li 84% |
| 44 | 3.98 to 6.19 | 0.38 | 0.17 | 0.944 | Li 84% |
| 45 | 4.01 to 6.27 | 0.40 | 0.18 | 0.943 | Li 82% |
| 46 | 4.03 to 6.31 | 0.41 | 0.16 | 0.942 | Li 83% |
| 47 | 4.04 to 6.40 | 0.40 | 0.15 | 0.941 | Li 86% |
| 48 | 4.07 to 6.43 | 0.40 | 0.15 | 0.940 | Li 86% |
| 49 | 4.15 to 6.47 | 0.44 | 0.19 | 0.939 | Li 83% |
| 50 | 4.18 to 6.49 | 0.44 | 0.18 | 0.938 | Li 84% |
| 51 | 4.21 to 6.54 | 0.43 | 0.17 | 0.937 | Li 88% |
| 52 | 4.27 to 6.59 | 0.46 | 0.16 | 0.936 | Li 85% |
| 53 | 4.31 to 6.63 | 0.51 | 0.23 | 0.934 | Li 82% |
| 54 | 4.38 to 6.66 | 0.50 | 0.22 | 0.933 | Li 82% |
| 55 | 4.46 to 6.68 | 0.49 | 0.21 | 0.932 | Li 81% |
| 56 | 4.53 to 6.72 | 0.49 | 0.16 | 0.931 | Li 83% |
| 57 | 4.61 to 6.82 | 0.49 | 0.19 | 0.930 | Li 85% |
| 58 | 4.64 to 6.83 | 0.49 | 0.16 | 0.929 | Li 86% |
| 59 | 4.69 to 6.85 | 0.46 | 0.14 | 0.928 | Li 86% |
| 60 | 4.82 to 6.93 | 0.47 | 0.13 | 0.927 | Li 85% |
| 61 | 4.88 to 6.97 | 0.48 | 0.16 | 0.926 | Li 86% |
| 62 | 4.95 to 6.98 | 0.48 | 0.14 | 0.924 | Li 85% |
| 63 | 4.98 to 6.99 | 0.48 | 0.12 | 0.923 | Li 87% |
| 64 | 5.05 to 7.04 | 0.47 | 0.15 | 0.922 | Li 82% |
| 65 | 5.08 to 7.05 | 0.51 | 0.14 | 0.921 | Li 86% |
| 66 | 5.14 to 7.09 | 0.50 | 0.14 | 0.920 | Li 85% |
| 67 | 5.20 to 7.13 | 0.55 | 0.16 | 0.918 | Li 87% |
| 68 | 5.23 to 7.18 | 0.53 | 0.12 | 0.917 | Li 88% |
| 69 | 5.29 to 7.23 | 0.54 | 0.13 | 0.916 | Li 87% |
| 70 | 5.33 to 7.25 | 0.55 | 0.14 | 0.915 | Li 85% |
| 71 | 5.37 to 7.28 | 0.55 | 0.12 | 0.914 | Li 87% |
| 72 | 5.39 to 7.38 | 0.56 | 0.13 | 0.912 | Li 90% |
| 73 | 5.43 to 7.45 | 0.58 | 0.13 | 0.911 | Li 87% |
| 74 | 5.47 to 7.50 | 0.59 | 0.10 | 0.910 | Li 93% |
| 75 | 5.52 to 7.51 | 0.60 | 0.12 | 0.908 | Li 93% |
| 76 | 5.58 to 7.57 | 0.62 | 0.11 | 0.907 | Li 92% |
| 77 | 5.62 to 7.61 | 0.63 | 0.12 | 0.905 | Li 91% |
| 78 | 5.70 to 7.64 | 0.64 | 0.10 | 0.904 | Li 94% |
| 79 | 5.80 to 7.68 | 0.65 | 0.11 | 0.902 | Li 94% |
| 80 | 5.83 to 7.72 | 0.65 | 0.13 | 0.900 | Li 90% |
| 81 | 5.88 to 7.77 | 0.66 | 0.12 | 0.899 | Li 92% |
| 82 | 5.92 to 7.84 | 0.67 | 0.10 | 0.897 | Li 95% |
| 83 | 5.95 to 7.90 | 0.68 | 0.11 | 0.896 | Li 94% |
| 84 | 5.95 to 7.96 | 0.67 | 0.14 | 0.894 | Li 90% |
| 85 | 5.97 to 8.04 | 0.70 | 0.13 | 0.893 | Li 92% |
| 86 | 6.02 to 8.07 | 0.70 | 0.11 | 0.892 | Li 95% |
| 87 | 6.10 to 8.11 | 0.69 | 0.13 | 0.890 | Li 93% |
| 88 | 6.14 to 8.16 | 0.70 | 0.12 | 0.889 | Li 96% |
| 89 | 6.22 to 8.21 | 0.71 | 0.11 | 0.888 | Li 95% |
| 90 | 6.23 to 8.25 | 0.71 | 0.12 | 0.886 | Li 95% |
| 91 | 6.24 to 8.35 | 0.73 | 0.10 | 0.885 | Li 97% |
| 92 | 6.37 to 8.42 | 0.73 | 0.10 | 0.884 | Li 97% |
| 93 | 6.41 to 8.43 | 0.73 | 0.10 | 0.882 | Li 98% |
| 94 | 6.45 to 8.50 | 0.74 | 0.10 | 0.881 | Li 98% |
| 95 | 6.49 to 8.62 | 0.75 | 0.10 | 0.880 | Li 98% |
| 96 | 6.50 to 8.69 | 0.75 | 0.09 | 0.879 | Li 99% |
| 97 | 6.52 to 8.71 | 0.75 | 0.09 | 0.877 | Li 98% |
| 98 | 6.64 to 8.74 | 0.76 | 0.10 | 0.876 | Li 98% |
| 99 | 6.67 to 8.79 | 0.77 | 0.09 | 0.874 | Li 99% |
| 100 | 6.81 to 8.85 | 0.78 | 0.07 | 0.873 | Li 99% |
| 101 | 6.85 to 8.92 | 0.79 | 0.08 | 0.871 | Li 100% |
| 102 | 6.96 to 8.99 | 0.80 | 0.07 | 0.869 | Li 100% |
| 103 | 7.10 to 9.15 | 0.82 | 0.06 | 0.867 | Li 100% |
| 104 | 7.21 to 9.19 | 0.83 | 0.07 | 0.865 | Li 100% |
| 105 | 7.34 to 9.20 | 0.84 | 0.07 | 0.863 | Li 100% |
| 106 | 7.38 to 9.25 | 0.85 | 0.06 | 0.862 | Li 100% |
| 107 | 7.70 to 9.32 | 0.85 | 0.07 | 0.860 | Li 100% |
| 108 | 7.96 to 9.33 | 0.86 | 0.07 | 0.858 | Li 100% |
| 109 | 8.08 to 9.37 | 0.87 | 0.07 | 0.855 | Li 100% |
| 110 | 8.14 to 9.41 | 0.87 | 0.07 | 0.854 | Li 100% |
| 111 | 8.21 to 9.42 | 0.89 | 0.06 | 0.852 | Li 100% |
| 112 | 8.33 to 9.43 | 0.89 | 0.06 | 0.850 | Li 100% |
| 113 | 8.40 to 9.49 | 0.90 | 0.06 | 0.849 | Li 100% |
| 114 | 8.45 to 9.50 | 0.91 | 0.06 | 0.847 | Li 100% |
| 115 | 8.46 to 9.51 | 0.92 | 0.05 | 0.846 | Li 100% |
| 116 | 8.48 to 9.52 | 0.93 | 0.06 | 0.844 | Li 100% |
| 117 | 8.52 to 9.55 | 0.93 | 0.05 | 0.843 | Li 100% |
| 118 | 8.57 to 9.56 | 0.94 | 0.05 | 0.842 | Li 100% |
| 119 | 8.64 to 9.58 | 0.95 | 0.06 | 0.840 | Li 100% |
| 120 | 8.66 to 9.59 | 0.95 | 0.05 | 0.839 | Li 100% |
| 121 | 8.69 to 9.60 | 0.96 | 0.05 | 0.838 | Li 100% |
| 122 | 8.74 to 9.62 | 0.97 | 0.05 | 0.837 | Li 100% |
| 123 | 8.80 to 9.64 | 0.99 | 0.04 | 0.836 | Li 100% |
| 124 | 8.83 to 9.65 | 0.99 | 0.04 | 0.835 | Li 100% |
| 125 | 8.90 to 9.67 | 1.00 | 0.04 | 0.834 | Li 100% |
| 126 | 8.93 to 9.69 | 1.00 | 0.04 | 0.834 | Li 100% |
| 127 | 9.00 to 9.70 | 1.00 | 0.04 | 0.832 | Li 100% |
| 128 | 9.05 to 9.73 | 1.02 | 0.03 | 0.831 | Li 100% |
| 129 | 9.11 to 9.74 | 1.03 | 0.04 | 0.830 | Li 100% |
| 130 | 9.15 to 9.76 | 1.04 | 0.05 | 0.829 | Li 100% |
| 131 | 9.17 to 9.79 | 1.04 | 0.04 | 0.828 | Li 100% |
| 132 | 9.21 to 9.80 | 1.05 | 0.03 | 0.827 | Li 100% |
| 133 | 9.26 to 9.83 | 1.05 | 0.03 | 0.826 | Li 100% |
| 134 | 9.30 to 9.85 | 1.06 | 0.03 | 0.825 | Li 100% |
| 135 | 9.33 to 9.87 | 1.07 | 0.02 | 0.823 | Li 100% |
| 136 | 9.34 to 9.90 | 1.08 | 0.02 | 0.822 | Li 100% |
| 137 | 9.54 to 9.97 | 1.10 | 0.02 | 0.819 | Li 99% |
| 138 | 9.55 to 9.97 | 1.10 | 0.01 | 0.819 | Li 100% |

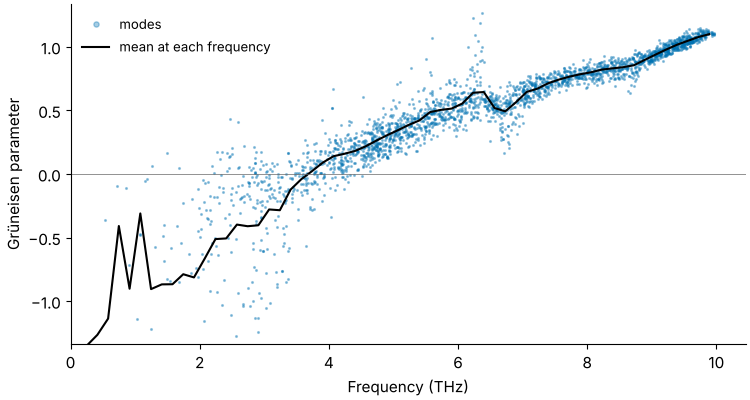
The volume Grüneisen parameters of 2,500 modes of F2 picked at random from the mesh, of which 18 lie outside the plot. A positive one softens as the crystal swells. Modes with a negative one hold 11.7% of the heat capacity at 300 K.

#### Expansion to first order

Warming at a fixed cell builds up a thermal pressure, positive in compression, whose slope with temperature is Σ c·γᵢ/V over the modes, where c is a mode's heat capacity. Letting the cell yield turns that into α = S·Σ c·γ/V. At 300 K, Cv = 2.7260 k per atom and V = 20.327 Å³ per atom, so Cv/V = 1.8516 MPa/K.

| Direction | γ, weighted by heat capacity | Thermal pressure's slope (MPa/K) | α (10⁻⁶/K) |
| --- | --- | --- | --- |
| xx | 0.494 | 0.914 | 10.13 |
| yy | 0.394 | 0.730 | 5.13 |
| zz | 0.559 | 1.034 | 37.62 |
| yz | −0.013 | −0.024 | −3.19 |
| xz | −0.001 | −0.001 | −0.11 |
| xy | −0.002 | −0.003 | −0.41 |

The first three add up to a volume coefficient of 52.9×10⁻⁶/K, and the shears are engineering strains. The tensor's principal values are 5.0, 10.1, 37.7×10⁻⁶/K. Zero-point motion alone swells the static cell by 1.17% in volume. The heat capacity at constant pressure adds T·V·α·C·α, which is 0.0230 k per atom at 300 K.

| T (K) | γ = αBV/Cv | α along a (10⁻⁶/K) | along b | along c | α volume | Volume over the static one (%) | Cp (J/(K mol of atoms)) |
| --- | --- | --- | --- | --- | --- | --- | --- |
| 30 | −0.160 | −1.50 | −1.44 | 2.11 | −0.79 | 1.168 | 1.072 |
| 40 | −0.015 | −1.65 | −2.13 | 3.60 | −0.16 | 1.168 | 2.296 |
| 50 | 0.095 | −1.23 | −2.46 | 5.42 | 1.69 | 1.168 | 3.875 |
| 75 | 0.272 | 1.00 | −1.86 | 11.39 | 10.41 | 1.182 | 8.345 |
| 100 | 0.366 | 3.40 | −0.36 | 17.80 | 20.66 | 1.221 | 12.329 |
| 125 | 0.418 | 5.32 | 1.11 | 23.19 | 29.41 | 1.284 | 15.367 |
| 150 | 0.450 | 6.73 | 2.29 | 27.32 | 36.13 | 1.367 | 17.576 |
| 200 | 0.483 | 8.53 | 3.89 | 32.70 | 44.89 | 1.571 | 20.354 |
| 250 | 0.500 | 9.53 | 4.81 | 35.76 | 49.87 | 1.809 | 21.911 |
| 300 | 0.509 | 10.12 | 5.37 | 37.61 | 52.87 | 2.067 | 22.857 |
| 350 | 0.514 | 10.50 | 5.73 | 38.80 | 54.80 | 2.336 | 23.475 |
| 400 | 0.518 | 10.76 | 5.98 | 39.60 | 56.10 | 2.614 | 23.904 |
| 450 | 0.521 | 10.94 | 6.15 | 40.16 | 57.02 | 2.897 | 24.219 |
| 500 | 0.522 | 11.07 | 6.28 | 40.57 | 57.69 | 3.184 | 24.459 |
| 600 | 0.525 | 11.24 | 6.44 | 41.12 | 58.57 | 3.765 | 24.806 |
| 700 | 0.526 | 11.35 | 6.55 | 41.45 | 59.11 | 4.354 | 25.051 |
| 800 | 0.527 | 11.42 | 6.61 | 41.67 | 59.47 | 4.947 | 25.241 |

Under 30 K the mesh is too coarse for the few modes that count. By 900 K the strain from warming has passed 1.7% in the mean or 3% in one direction, and a theory of first order gives no value.

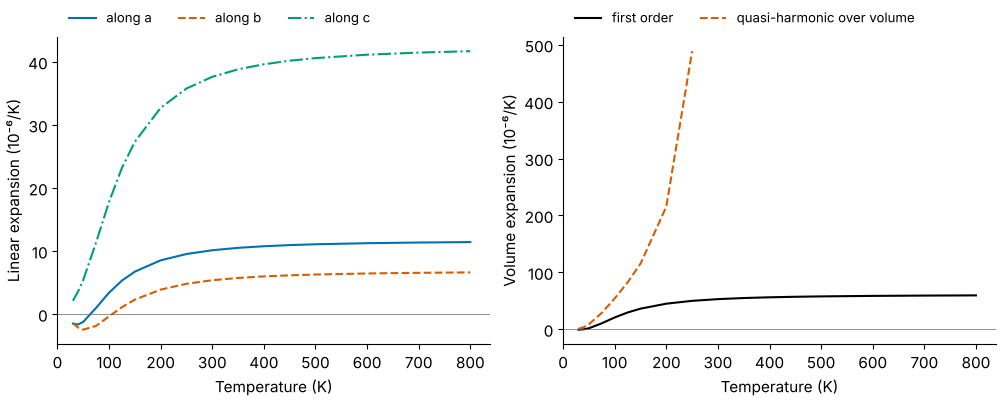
The coefficients of thermal expansion of F2, along the conventional cell's axes to first order (left) and of its volume (right). The first-order curves end before the strain from warming passes 1.7% in the mean or 3% in one direction. The quasi-harmonic curve ends where its least free energy leaves the volumes in the fit, or at 1,000 K.

#### The quasi-harmonic approximation over volume

At each of these volumes the cell's shape and the atoms were relaxed in the static potential, and the phonons were calculated again. Energies are in meV per atom, the static one being measured from the static minimum.

| Change (%) | Volume (Å³/atom) | Static energy | Static pressure (GPa) | Lowest mode (THz) | Mean (THz) | Phonons' free energy at 0 K | 300 K | 600 K | 900 K | In the fit |
| --- | --- | --- | --- | --- | --- | --- | --- | --- | --- | --- |
| −3.5 | 19.615 | 1.42 | 0.651 | 0.20 | 6.622 | 41.08 | 2.54 | −108.43 | −258.67 | no |
| −2.0 | 19.920 | 0.46 | 0.362 | 0.19 | 6.529 | 40.50 | 1.42 | −110.50 | −261.73 | no |
| −1.0 | 20.123 | 0.11 | 0.178 | 0.20 | 6.484 | 40.22 | 0.92 | −111.40 | −263.05 | yes |
| 0.0 | 20.327 | 0.00 | 0.000 | 0.20 | 6.442 | 39.96 | 0.45 | −112.26 | −264.31 | yes |
| 1.0 | 20.530 | 0.11 | −0.178 | 0.21 | 6.398 | 39.69 | −0.02 | −113.11 | −265.57 | yes |
| 2.0 | 20.733 | 0.45 | −0.353 | 0.21 | 6.350 | 39.39 | −0.57 | −114.13 | −267.07 | yes |
| 3.5 | 21.038 | 1.37 | −0.613 | 0.21 | 6.261 | 38.84 | −1.67 | −116.16 | −270.07 | yes |
| 5.0 | 21.343 | 2.78 | −0.866 | 0.21 | 6.129 | 38.02 | −3.38 | −119.35 | −274.80 | yes |
| 7.0 | 21.750 | 5.36 | −1.160 | 0.19 | 5.914 | 36.69 | −6.29 | −124.83 | −282.90 | yes |
| 9.5 | 22.258 | 9.55 | −1.473 | 0.18 | 5.704 | 35.39 | −9.22 | −130.35 | −291.09 | no |

Modes that are imaginary or under 0.1 THz are left out of the sums, and take their entropy with them. So the fit uses the longest run of volumes round the static one in which a real lowest mode keeps a third of its frequency, the share that is left out changes by under 0.05%, the cell relaxed, and the results lie on smooth curves.

The static energy is fitted by a third-order Birch–Murnaghan curve, which gives the calculated pressures within 0.02 GPa, and the phonons' free energy by a parabola, which misses it at 300 K by at most 0.118 meV per atom. Their sum F is least at the equilibrium volume. There B = V·∂²F/∂V², α = (∂s/∂V)/B with s the entropy, and Cp = Cv + T·V·B·α².

| T (K) | Volume (Å³/atom) | B (GPa) | α volume (10⁻⁶/K) | The same to first order | Cp (J/(K mol of atoms)) |
| --- | --- | --- | --- | --- | --- |
| 0 | 20.6146 | 12.2 | 0.0 | 0.0 | 0.000 |
| 50 | 20.6162 | 12.1 | 8.7 | 1.7 | 3.904 |
| 75 | 20.6256 | 11.7 | 28.7 | 10.4 | 8.440 |
| 100 | 20.6467 | 11.1 | 54.1 | 20.7 | 12.487 |
| 125 | 20.6821 | 10.4 | 82.4 | 29.4 | 15.598 |
| 150 | 20.7329 | 9.5 | 115.2 | 36.1 | 17.924 |
| 200 | 20.8988 | 7.4 | 215.5 | 44.9 | 21.313 |
| 250 | 21.2390 | 4.9 | 488.6 | 49.9 | 25.744 |

By 300 K the least free energy has left the volumes in the fit, and no value is given.

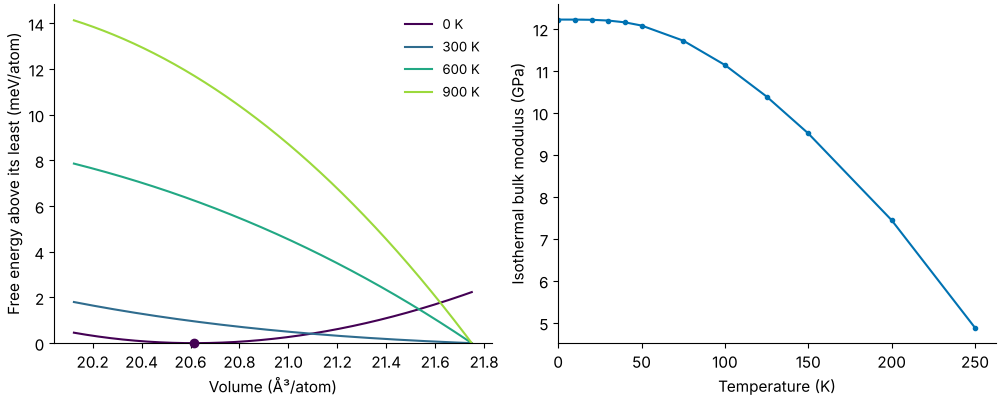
The fitted quasi-harmonic free energy of F2 against volume, each curve measured from its own lowest value, with a dot on each minimum that lies inside the range (left). The bulk modulus is the curvature at the minimum (right).

#### Error bars

The first-order calculation was repeated with a supercell of 1794 atoms, a mesh of 18×8×2 and strains of ±1.0%. Its lowest mode is 0.28 THz. At 300 K the two runs give the following.

| Run | α along a (10⁻⁶/K) | along b | along c | α volume | γ = αBV/Cv | Static B (GPa) | Cp (J/(K mol of atoms)) | Entropy (J/(K mol of atoms)) |
| --- | --- | --- | --- | --- | --- | --- | --- | --- |
| Main | 10.12 | 5.37 | 37.61 | 52.87 | 0.51 | 17.82 | 22.86 | 27.20 |
| Repeated | 13.95 | 7.19 | 33.82 | 54.58 | 0.53 | 17.82 | 22.86 | 27.19 |

The route over volume ends at 250 K, so the two theories' difference there is carried to 300 K in proportion to the temperature.

| Value | Source | Arithmetic | Change |
| --- | --- | --- | --- |
| Volume expansion, first order (10⁻⁶/K) | supercell, mesh and strain | 54.58 − 52.87 | 1.71 |
| Volume expansion, first order (10⁻⁶/K) | the two theories | (488.65 − 49.87) × 300/250 | 526.54 |
| Grüneisen parameter, αBV/Cv | supercell, mesh and strain | 0.53 − 0.51 | 0.02 |
| Grüneisen parameter, αBV/Cv | the two theories | 526.54 × 0.0096, which is BV/Cv in 10⁶ K | 5.05 |
| Cp (J/(K mol of atoms)) | supercell, mesh and strain | 22.86 − 22.86 | 0.00 |
| Cp (J/(K mol of atoms)) | the expansion's bar | 2 × 526.54/52.87 × 0.19, which is Cp − Cv | 3.78 |
| Vibrational entropy (J/(K mol of atoms)) | supercell, mesh and strain | 27.19 − 27.20 | −0.01 |
| Static bulk modulus (GPa) | supercell, mesh and strain | 17.82 − 17.82 | 0.00 |

A value's bar is the root of the sum of the squares of its changes, and at least one in the last place that is printed.

### The polymorph's values

| At 300 K | Value | Error bar | The bar covers |
| --- | --- | --- | --- |
| Volume expansion, first order (10⁻⁶/K) | 52.9 | ±526.5 | supercell, mesh and strain; the two theories |
| Grüneisen parameter, αBV/Cv | 0.51 | ±5.05 | supercell, mesh and strain; the two theories |
| Cp (J/(K mol of atoms)) | 22.86 | ±3.78 | supercell, mesh and strain; the expansion's bar |
| Vibrational entropy (J/(K mol of atoms)) | 27.20 | ±0.01 | supercell, mesh and strain |
| Static bulk modulus (GPa) | 17.8 | ±0.1 | supercell, mesh and strain |
| Cp (J/(g K)) | 1.424 | ±0.236 | supercell, mesh and strain; the expansion's bar |
| Debye temperature of the hot limit, from the mean square frequency (K) | 421 | not calculated | nothing |

The linear expansion of F2 at 300 K, to first order and in 10⁻⁶/K, is:

| Run | Along a | Along b | Along c | Least principal value | Middle | Greatest |
| --- | --- | --- | --- | --- | --- | --- |
| Main | 10.1 | 5.4 | 37.6 | 5.0 | 10.1 | 37.7 |
| Repeated with other settings | 14.0 | 7.2 | 33.8 | 6.7 | 14.0 | 33.9 |

As a test, six supercells were drawn from the harmonic phonons' own distribution of displacements, with zero-point motion. This is the rms force that the harmonic constants miss in them, as a share of the whole, at the first of 100, 300 and 600 K where it passes 40%. The test's supercell is smaller than the phonons', and has harmonic constants of its own. A large share need not shift an element's mean frequency much.

| T (K) | All atoms of F2 | Li | Ti | Zr |
| --- | --- | --- | --- | --- |
| 600 | 38% | 42% | 31% | 29% |

No bar covers anharmonicity beyond the quasi-harmonic level or the functional's error. Even at 100 K the two routes give 20.7 and 54.1 × 10⁻⁶/K for F2, so their difference may be partly numerical. For Li in F2 42% of the rms force isn't harmonic at 600 K, so that element's motion is rough from there. Values above room temperature assume that the phase survives. The electrons' heat capacity is left out.

## Thermal conductivity of the lattice of polymorph F2

The phonons here are calculated in the learned interatomic potential that was used for the structure search.

Phonons carry heat in two ways. Each mode travels as a particle until it is scattered, which gives κ = Σ c·v·v·τ/V from its heat capacity c, group velocity v and lifetime τ. Where branches lie closer together than their widths, heat also passes between them like a wave. That second part, the coherence, comes from the terms of the Green–Kubo formula that join two different branches at one wave vector, each weighted by a Lorentzian of their difference in frequency with the sum of their widths. It is negligible in simple crystals, but its share grows with temperature, and it can dominate in large or soft cells. Both need the modes' widths, and so the cubic part of the energy.

Polymorph F2's values are those of ordering F2-1 (P1, 46 atoms) alone. It stands for 100% of the weight at 300 K, which is its own and that of any other orderings that weren't calculated and are assigned to it. It is periodic, so disorder among the sites isn't included.

### Polymorph F2

The structure (46 atoms in the primitive cell) is at rest in the potential, and its harmonic constants come from a supercell of 3266 atoms.

#### How anharmonic it is

Six supercells were drawn at each temperature from the harmonic phonons' own distribution of displacements, with zero-point motion and without modes under 0.3 THz. The measure is the rms of the force that the harmonic constants miss, over the rms of the whole force. The test's supercell is smaller than the phonons', and has harmonic constants of its own. Perturbation theory is taken here to be rough where that passes 0.4.

| T (K) | All atoms | Li | Ti | Zr |
| --- | --- | --- | --- | --- |
| 100 | 0.193 | 0.214 | 0.137 | 0.137 |
| 300 | 0.287 | 0.321 | 0.227 | 0.203 |
| 600 | 0.382 | 0.424 | 0.306 | 0.285 |

#### Third-order force constants

Each atom of the primitive cell was moved by ±0.03 Å along each axis, together with each atom within 6.04 Å of it, in a supercell of 552 atoms. That took 84,744 supercells. From the force F on a third atom, Φ = −[F(+,+) − F(+,−) − F(−,+) + F(−,−)]/(4h²), where h is the step. The constants were kept for the 60,150 ordered sets of three atoms, the first in the primitive cell, that all lie within that range of one another. They should not depend on the order of the three, and averaging over the orders changed them by 6.82%. They should also sum to zero over any one atom, since moving the whole crystal costs nothing. The cut-off breaks that rule slightly, and restoring it changed them by 3.68%.

#### Widths

A mode decays into two others, or merges with one, at a rate given by the golden rule, and its width is that rate over 2π. The sum runs over a mesh of 150 wave vectors, of which 76 are distinct, with tetrahedra for the conservation of energy. Natural isotopes add a width that doesn't depend on temperature. Widths here are full widths in THz, and a lifetime is τ = 1/(2π × width). These are the optical modes at Γ. The rule fails for a mode that is wider than its frequency, and overstates the isotopes' width in a flat branch.

| Mode | THz | Width at 100 K | 300 K | 600 K | From isotopes | Lifetime at 300 K (ps) |
| --- | --- | --- | --- | --- | --- | --- |
| 4 | 0.39 | 0.0035 | 0.0149 | 0.0309 | 0.0000 | 10.7 |
| 5 | 0.51 | 0.0023 | 0.0100 | 0.0209 | 0.0000 | 15.9 |
| 6 | 0.61 | 0.0068 | 0.0292 | 0.0606 | 0.0000 | 5.46 |
| 7 | 0.76 | 0.0022 | 0.0096 | 0.0200 | 0.0000 | 16.5 |
| 8 | 0.83 | 0.0046 | 0.0205 | 0.0430 | 0.0000 | 7.75 |
| 9 | 0.98 | 0.0128 | 0.0558 | 0.1164 | 0.0000 | 2.85 |
| 10 | 1.20 | 0.0154 | 0.0672 | 0.1401 | 0.0000 | 2.37 |
| 11 | 1.24 | 0.0050 | 0.0224 | 0.0469 | 0.0000 | 7.10 |
| 12 | 1.30 | 0.0082 | 0.0390 | 0.0822 | 0.0000 | 4.08 |
| 13 | 1.55 | 0.0184 | 0.0754 | 0.1563 | 0.0001 | 2.11 |
| 14 | 1.61 | 0.0110 | 0.0525 | 0.1108 | 0.0001 | 3.03 |
| 15 | 1.62 | 0.0212 | 0.0982 | 0.2063 | 0.0001 | 1.62 |
| 16 | 1.94 | 0.0091 | 0.0439 | 0.0926 | 0.0002 | 3.61 |
| 17 | 2.00 | 0.0286 | 0.1351 | 0.2845 | 0.0002 | 1.18 |
| 18 | 2.03 | 0.0121 | 0.0554 | 0.1161 | 0.0002 | 2.86 |
| 19 | 2.11 | 0.0181 | 0.0879 | 0.1859 | 0.0002 | 1.81 |
| 20 | 2.27 | 0.0352 | 0.1673 | 0.3523 | 0.0003 | 0.949 |
| 21 | 2.45 | 0.0132 | 0.0614 | 0.1292 | 0.0005 | 2.57 |
| 22 | 2.55 | 0.0214 | 0.1053 | 0.2228 | 0.0005 | 1.51 |
| 23 | 2.63 | 0.0397 | 0.1928 | 0.4071 | 0.0005 | 0.823 |
| 24 | 2.81 | 0.0328 | 0.1527 | 0.3209 | 0.0007 | 1.04 |
| 25 | 2.86 | 0.0269 | 0.1093 | 0.2263 | 0.0010 | 1.44 |
| 26 | 2.86 | 0.0283 | 0.1119 | 0.2310 | 0.0009 | 1.41 |
| 27 | 2.86 | 0.0249 | 0.1207 | 0.2550 | 0.0006 | 1.31 |
| 28 | 3.11 | 0.0325 | 0.1507 | 0.3167 | 0.0012 | 1.05 |
| 29 | 3.20 | 0.0161 | 0.0750 | 0.1577 | 0.0016 | 2.08 |
| 30 | 3.24 | 0.0273 | 0.1323 | 0.2796 | 0.0011 | 1.19 |
| 31 | 3.28 | 0.0457 | 0.2227 | 0.4702 | 0.0015 | 0.710 |
| 32 | 3.31 | 0.0112 | 0.0461 | 0.0955 | 0.0052 | 3.10 |
| 33 | 3.52 | 0.0298 | 0.1374 | 0.2886 | 0.0016 | 1.14 |
| 34 | 3.59 | 0.0455 | 0.2201 | 0.4644 | 0.0021 | 0.716 |
| 35 | 3.60 | 0.0351 | 0.1618 | 0.3400 | 0.0021 | 0.971 |
| 36 | 3.83 | 0.0576 | 0.2727 | 0.5742 | 0.0031 | 0.577 |
| 37 | 3.84 | 0.0607 | 0.2850 | 0.5997 | 0.0032 | 0.552 |
| 38 | 3.88 | 0.0675 | 0.3085 | 0.6477 | 0.0033 | 0.510 |
| 39 | 3.90 | 0.0443 | 0.2110 | 0.4449 | 0.0028 | 0.744 |
| 40 | 3.98 | 0.0644 | 0.2941 | 0.6172 | 0.0038 | 0.534 |
| 41 | 3.98 | 0.0320 | 0.1463 | 0.3073 | 0.0038 | 1.06 |
| 42 | 4.07 | 0.0527 | 0.2403 | 0.5043 | 0.0040 | 0.652 |
| 43 | 4.11 | 0.0721 | 0.3332 | 0.7001 | 0.0044 | 0.471 |
| 44 | 4.14 | 0.0544 | 0.2637 | 0.5562 | 0.0045 | 0.593 |
| 45 | 4.15 | 0.0443 | 0.2011 | 0.4218 | 0.0037 | 0.777 |
| 46 | 4.28 | 0.0528 | 0.2417 | 0.5075 | 0.0045 | 0.646 |
| 47 | 4.30 | 0.0384 | 0.1630 | 0.3396 | 0.0038 | 0.955 |
| 48 | 4.36 | 0.0355 | 0.1470 | 0.3053 | 0.0031 | 1.06 |
| 49 | 4.41 | 0.0588 | 0.2806 | 0.5910 | 0.0055 | 0.556 |
| 50 | 4.42 | 0.0570 | 0.2572 | 0.5394 | 0.0057 | 0.605 |
| 51 | 4.49 | 0.0492 | 0.2302 | 0.4844 | 0.0062 | 0.673 |
| 52 | 4.51 | 0.0616 | 0.2842 | 0.5971 | 0.0058 | 0.549 |
| 53 | 4.61 | 0.0292 | 0.1277 | 0.2674 | 0.0074 | 1.18 |
| 54 | 4.67 | 0.0613 | 0.2862 | 0.6018 | 0.0076 | 0.542 |
| 55 | 4.74 | 0.0536 | 0.2475 | 0.5200 | 0.0099 | 0.618 |
| 56 | 4.75 | 0.0289 | 0.0932 | 0.1885 | 0.0028 | 1.66 |
| 57 | 4.78 | 0.0591 | 0.2716 | 0.5700 | 0.0083 | 0.569 |
| 58 | 4.83 | 0.0525 | 0.2040 | 0.4214 | 0.0047 | 0.763 |
| 59 | 4.90 | 0.0578 | 0.2452 | 0.5110 | 0.0092 | 0.626 |
| 60 | 4.91 | 0.0571 | 0.2409 | 0.5017 | 0.0082 | 0.639 |
| 61 | 4.95 | 0.0538 | 0.2388 | 0.4995 | 0.0105 | 0.638 |
| 62 | 5.06 | 0.0560 | 0.2369 | 0.4929 | 0.0076 | 0.651 |
| 63 | 5.11 | 0.0584 | 0.2553 | 0.5333 | 0.0094 | 0.601 |
| 64 | 5.13 | 0.0523 | 0.2265 | 0.4725 | 0.0110 | 0.670 |
| 65 | 5.26 | 0.0443 | 0.1826 | 0.3793 | 0.0101 | 0.826 |
| 66 | 5.27 | 0.0603 | 0.2636 | 0.5501 | 0.0089 | 0.584 |
| 67 | 5.30 | 0.0545 | 0.2345 | 0.4893 | 0.0092 | 0.653 |
| 68 | 5.31 | 0.0391 | 0.1557 | 0.3224 | 0.0105 | 0.958 |
| 69 | 5.39 | 0.0583 | 0.2245 | 0.4633 | 0.0095 | 0.680 |
| 70 | 5.41 | 0.0508 | 0.1973 | 0.4072 | 0.0105 | 0.766 |
| 71 | 5.45 | 0.0518 | 0.1587 | 0.3193 | 0.0069 | 0.961 |
| 72 | 5.49 | 0.0590 | 0.2491 | 0.5181 | 0.0088 | 0.617 |
| 73 | 5.50 | 0.0551 | 0.2329 | 0.4849 | 0.0087 | 0.659 |
| 74 | 5.55 | 0.0485 | 0.2010 | 0.4173 | 0.0126 | 0.745 |
| 75 | 5.63 | 0.0490 | 0.1988 | 0.4120 | 0.0111 | 0.758 |
| 76 | 5.67 | 0.0539 | 0.2232 | 0.4636 | 0.0089 | 0.686 |
| 77 | 5.68 | 0.0558 | 0.2319 | 0.4818 | 0.0088 | 0.661 |
| 78 | 5.73 | 0.0449 | 0.1833 | 0.3802 | 0.0101 | 0.823 |
| 79 | 5.83 | 0.0524 | 0.2116 | 0.4386 | 0.0087 | 0.722 |
| 80 | 5.84 | 0.0478 | 0.1979 | 0.4110 | 0.0092 | 0.769 |
| 81 | 5.88 | 0.0425 | 0.1597 | 0.3287 | 0.0094 | 0.941 |
| 82 | 5.93 | 0.0335 | 0.1099 | 0.2230 | 0.0095 | 1.33 |
| 83 | 5.94 | 0.0513 | 0.2034 | 0.4206 | 0.0093 | 0.748 |
| 84 | 5.95 | 0.0456 | 0.1835 | 0.3801 | 0.0095 | 0.825 |
| 85 | 5.97 | 0.0471 | 0.1626 | 0.3316 | 0.0108 | 0.918 |
| 86 | 6.03 | 0.0499 | 0.1957 | 0.4044 | 0.0093 | 0.776 |
| 87 | 6.03 | 0.0457 | 0.1817 | 0.3759 | 0.0095 | 0.832 |
| 88 | 6.07 | 0.0468 | 0.1841 | 0.3804 | 0.0098 | 0.821 |
| 89 | 6.09 | 0.0477 | 0.1861 | 0.3844 | 0.0098 | 0.812 |
| 90 | 6.12 | 0.0530 | 0.1849 | 0.3774 | 0.0097 | 0.818 |
| 91 | 6.23 | 0.0427 | 0.1148 | 0.2272 | 0.0094 | 1.28 |
| 92 | 6.38 | 0.0661 | 0.1946 | 0.3896 | 0.0107 | 0.775 |
| 93 | 6.39 | 0.0596 | 0.1961 | 0.3978 | 0.0109 | 0.769 |
| 94 | 6.40 | 0.0676 | 0.2375 | 0.4849 | 0.0137 | 0.634 |
| 95 | 6.40 | 0.0666 | 0.2334 | 0.4765 | 0.0136 | 0.644 |
| 96 | 6.50 | 0.0658 | 0.1809 | 0.3592 | 0.0117 | 0.826 |
| 97 | 6.55 | 0.0687 | 0.1829 | 0.3615 | 0.0109 | 0.821 |
| 98 | 6.64 | 0.0701 | 0.1833 | 0.3615 | 0.0194 | 0.785 |
| 99 | 6.66 | 0.0607 | 0.1855 | 0.3731 | 0.0125 | 0.804 |
| 100 | 6.85 | 0.0589 | 0.1686 | 0.3365 | 0.0210 | 0.839 |
| 101 | 6.94 | 0.0739 | 0.2072 | 0.4124 | 0.0143 | 0.718 |
| 102 | 7.02 | 0.0672 | 0.1776 | 0.3507 | 0.0161 | 0.822 |
| 103 | 7.13 | 0.0834 | 0.2285 | 0.4535 | 0.0151 | 0.653 |
| 104 | 7.24 | 0.0848 | 0.2217 | 0.4373 | 0.0210 | 0.656 |
| 105 | 7.29 | 0.0982 | 0.2584 | 0.5101 | 0.0164 | 0.579 |
| 106 | 7.36 | 0.0746 | 0.1918 | 0.3775 | 0.0177 | 0.760 |
| 107 | 7.70 | 0.0716 | 0.1798 | 0.3527 | 0.0219 | 0.789 |
| 108 | 8.01 | 0.0910 | 0.2239 | 0.4381 | 0.0190 | 0.655 |
| 109 | 8.27 | 0.1124 | 0.2732 | 0.5336 | 0.0269 | 0.530 |
| 110 | 8.41 | 0.1110 | 0.2694 | 0.5260 | 0.0282 | 0.535 |
| 111 | 8.57 | 0.1165 | 0.2803 | 0.5467 | 0.0222 | 0.526 |
| 112 | 8.83 | 0.1492 | 0.3522 | 0.6851 | 0.0340 | 0.412 |
| 113 | 8.88 | 0.1537 | 0.3611 | 0.7019 | 0.0377 | 0.399 |
| 114 | 8.88 | 0.1612 | 0.3784 | 0.7355 | 0.0406 | 0.380 |
| 115 | 8.94 | 0.1619 | 0.3795 | 0.7375 | 0.0495 | 0.371 |
| 116 | 9.00 | 0.1523 | 0.3565 | 0.6927 | 0.0524 | 0.389 |
| 117 | 9.08 | 0.1633 | 0.3815 | 0.7409 | 0.0477 | 0.371 |
| 118 | 9.10 | 0.1444 | 0.3372 | 0.6549 | 0.0540 | 0.407 |
| 119 | 9.14 | 0.1627 | 0.3787 | 0.7351 | 0.0458 | 0.375 |
| 120 | 9.22 | 0.1334 | 0.3102 | 0.6021 | 0.0533 | 0.438 |
| 121 | 9.27 | 0.1521 | 0.3532 | 0.6855 | 0.0505 | 0.394 |
| 122 | 9.32 | 0.1303 | 0.3021 | 0.5860 | 0.0532 | 0.448 |
| 123 | 9.36 | 0.1669 | 0.3856 | 0.7477 | 0.0562 | 0.360 |
| 124 | 9.40 | 0.1297 | 0.3000 | 0.5816 | 0.0500 | 0.455 |
| 125 | 9.46 | 0.1461 | 0.3372 | 0.6536 | 0.0526 | 0.408 |
| 126 | 9.48 | 0.1289 | 0.2972 | 0.5760 | 0.0509 | 0.457 |
| 127 | 9.53 | 0.1508 | 0.3464 | 0.6710 | 0.0510 | 0.400 |
| 128 | 9.53 | 0.1230 | 0.2827 | 0.5476 | 0.0420 | 0.490 |
| 129 | 9.58 | 0.1294 | 0.2976 | 0.5765 | 0.0541 | 0.453 |
| 130 | 9.60 | 0.1573 | 0.3609 | 0.6989 | 0.0675 | 0.371 |
| 131 | 9.64 | 0.1452 | 0.3333 | 0.6456 | 0.0461 | 0.419 |
| 132 | 9.70 | 0.1709 | 0.3899 | 0.7544 | 0.0503 | 0.362 |
| 133 | 9.75 | 0.1661 | 0.3790 | 0.7334 | 0.0746 | 0.351 |
| 134 | 9.80 | 0.1695 | 0.3853 | 0.7453 | 0.0277 | 0.385 |
| 135 | 9.82 | 0.1815 | 0.4119 | 0.7963 | 0.0354 | 0.356 |
| 136 | 9.84 | 0.1816 | 0.4118 | 0.7961 | 0.0125 | 0.375 |
| 137 | 9.87 | 0.1798 | 0.4067 | 0.7861 | 0.0435 | 0.353 |
| 138 | 9.89 | 0.1878 | 0.4243 | 0.8198 | 0.0216 | 0.357 |

Over the whole mesh at 300 K, with the branches numbered by frequency and the means weighted by heat capacity:

| Branch | Mean THz | Heat capacity (kJ/(m³ K)) | Mean speed (km/s) | Mean width (THz) | Particle conductivity (mW/(m K)) |
| --- | --- | --- | --- | --- | --- |
| 1 | 1.94 | 14.5 | 1.640 | 0.0616 | 67.3 |
| 2 | 2.12 | 14.5 | 1.599 | 0.0671 | 80.7 |
| 3 | 2.38 | 14.5 | 1.449 | 0.0932 | 71.7 |
| 4 | 2.51 | 14.6 | 1.415 | 0.1007 | 25.8 |
| 5 | 2.71 | 14.5 | 1.677 | 0.1250 | 31.8 |
| 6 | 2.88 | 14.5 | 1.561 | 0.1152 | 25.2 |
| 7 | 3.01 | 14.5 | 2.015 | 0.1585 | 41.1 |
| 8 | 3.09 | 14.4 | 2.139 | 0.1702 | 34.4 |
| 9 | 3.17 | 14.4 | 1.977 | 0.1631 | 25.9 |
| 10 | 3.26 | 14.4 | 2.099 | 0.1809 | 26.8 |
| 11 | 3.33 | 14.4 | 2.183 | 0.1884 | 28.7 |
| 12 | 3.41 | 14.4 | 2.173 | 0.2016 | 24.6 |
| 13 | 3.48 | 14.4 | 2.119 | 0.1905 | 27.8 |
| 14 | 3.57 | 14.3 | 1.966 | 0.1810 | 23.3 |
| 15 | 3.62 | 14.3 | 1.828 | 0.1705 | 25.4 |
| 16 | 3.69 | 14.3 | 1.975 | 0.1741 | 32.9 |
| 17 | 3.75 | 14.3 | 1.833 | 0.1788 | 21.1 |
| 18 | 3.81 | 14.3 | 1.972 | 0.1929 | 27.6 |
| 19 | 3.87 | 14.3 | 1.700 | 0.1830 | 18.3 |
| 20 | 3.94 | 14.3 | 1.675 | 0.1909 | 16.9 |
| 21 | 4.00 | 14.3 | 1.926 | 0.1877 | 21.6 |
| 22 | 4.06 | 14.2 | 1.950 | 0.1973 | 18.2 |
| 23 | 4.12 | 14.2 | 1.735 | 0.2116 | 17.2 |
| 24 | 4.20 | 14.2 | 1.774 | 0.1950 | 19.2 |
| 25 | 4.25 | 14.2 | 1.996 | 0.1917 | 22.3 |
| 26 | 4.30 | 14.2 | 1.894 | 0.1964 | 18.7 |
| 27 | 4.35 | 14.2 | 1.648 | 0.1982 | 15.5 |
| 28 | 4.41 | 14.2 | 1.757 | 0.1929 | 16.8 |
| 29 | 4.45 | 14.1 | 1.751 | 0.1996 | 14.0 |
| 30 | 4.49 | 14.1 | 1.826 | 0.1936 | 16.1 |
| 31 | 4.54 | 14.1 | 1.613 | 0.2005 | 11.4 |
| 32 | 4.60 | 14.1 | 1.603 | 0.2048 | 12.7 |
| 33 | 4.64 | 14.1 | 1.805 | 0.2130 | 13.7 |
| 34 | 4.69 | 14.1 | 1.542 | 0.2112 | 10.0 |
| 35 | 4.73 | 14.1 | 1.772 | 0.2047 | 14.4 |
| 36 | 4.78 | 14.1 | 1.517 | 0.2034 | 10.3 |
| 37 | 4.83 | 14.0 | 1.491 | 0.2133 | 9.3 |
| 38 | 4.87 | 14.0 | 1.497 | 0.2115 | 9.6 |
| 39 | 4.91 | 14.0 | 1.400 | 0.2004 | 11.1 |
| 40 | 4.96 | 14.0 | 1.554 | 0.2071 | 12.1 |
| 41 | 5.01 | 14.0 | 1.465 | 0.2034 | 9.5 |
| 42 | 5.07 | 14.0 | 1.681 | 0.2063 | 13.0 |
| 43 | 5.12 | 14.0 | 1.588 | 0.2032 | 12.2 |
| 44 | 5.16 | 13.9 | 1.704 | 0.2019 | 13.7 |
| 45 | 5.21 | 13.9 | 1.718 | 0.1962 | 17.2 |
| 46 | 5.27 | 13.9 | 1.622 | 0.1941 | 14.8 |
| 47 | 5.32 | 13.9 | 1.901 | 0.1958 | 18.6 |
| 48 | 5.37 | 13.9 | 1.687 | 0.2018 | 14.8 |
| 49 | 5.42 | 13.9 | 1.599 | 0.1868 | 14.4 |
| 50 | 5.46 | 13.8 | 1.626 | 0.1949 | 14.1 |
| 51 | 5.52 | 13.8 | 1.832 | 0.1974 | 15.9 |
| 52 | 5.56 | 13.8 | 1.880 | 0.2066 | 15.5 |
| 53 | 5.60 | 13.8 | 1.791 | 0.2010 | 15.7 |
| 54 | 5.65 | 13.8 | 1.807 | 0.1994 | 18.0 |
| 55 | 5.70 | 13.8 | 1.490 | 0.1922 | 11.4 |
| 56 | 5.75 | 13.8 | 1.764 | 0.1912 | 17.4 |
| 57 | 5.80 | 13.7 | 1.730 | 0.1979 | 14.1 |
| 58 | 5.85 | 13.7 | 1.640 | 0.1905 | 13.7 |
| 59 | 5.91 | 13.7 | 1.485 | 0.1972 | 11.6 |
| 60 | 5.97 | 13.7 | 1.229 | 0.1941 | 8.3 |
| 61 | 6.01 | 13.7 | 1.360 | 0.2001 | 9.3 |
| 62 | 6.07 | 13.6 | 1.618 | 0.1911 | 14.3 |
| 63 | 6.11 | 13.6 | 1.462 | 0.1947 | 10.4 |
| 64 | 6.16 | 13.6 | 1.746 | 0.1901 | 17.1 |
| 65 | 6.21 | 13.6 | 1.709 | 0.1919 | 14.3 |
| 66 | 6.25 | 13.6 | 1.649 | 0.1902 | 15.0 |
| 67 | 6.30 | 13.6 | 1.658 | 0.1852 | 13.9 |
| 68 | 6.34 | 13.5 | 1.787 | 0.1875 | 15.9 |
| 69 | 6.38 | 13.5 | 1.535 | 0.1858 | 13.1 |
| 70 | 6.43 | 13.5 | 1.458 | 0.1868 | 11.5 |
| 71 | 6.49 | 13.5 | 1.322 | 0.1891 | 10.1 |
| 72 | 6.55 | 13.5 | 1.510 | 0.1874 | 12.1 |
| 73 | 6.61 | 13.4 | 1.851 | 0.2021 | 16.7 |
| 74 | 6.66 | 13.4 | 1.367 | 0.1928 | 10.3 |
| 75 | 6.73 | 13.4 | 1.561 | 0.2021 | 12.4 |
| 76 | 6.79 | 13.4 | 1.437 | 0.2040 | 11.1 |
| 77 | 6.84 | 13.4 | 1.642 | 0.2083 | 12.3 |
| 78 | 6.91 | 13.3 | 1.427 | 0.2113 | 9.8 |
| 79 | 6.97 | 13.3 | 1.438 | 0.2114 | 9.9 |
| 80 | 7.02 | 13.3 | 1.599 | 0.2055 | 13.0 |
| 81 | 7.08 | 13.3 | 1.489 | 0.2124 | 10.0 |
| 82 | 7.14 | 13.2 | 1.632 | 0.2101 | 11.4 |
| 83 | 7.18 | 13.2 | 1.422 | 0.2178 | 10.3 |
| 84 | 7.25 | 13.2 | 1.328 | 0.2235 | 7.8 |
| 85 | 7.30 | 13.2 | 1.209 | 0.2270 | 6.8 |
| 86 | 7.35 | 13.2 | 1.404 | 0.2278 | 9.7 |
| 87 | 7.40 | 13.1 | 1.230 | 0.2338 | 7.2 |
| 88 | 7.46 | 13.1 | 1.217 | 0.2424 | 7.1 |
| 89 | 7.50 | 13.1 | 1.267 | 0.2426 | 6.2 |
| 90 | 7.54 | 13.1 | 1.229 | 0.2502 | 6.7 |
| 91 | 7.59 | 13.1 | 1.317 | 0.2474 | 6.7 |
| 92 | 7.63 | 13.0 | 1.240 | 0.2620 | 6.7 |
| 93 | 7.68 | 13.0 | 1.330 | 0.2603 | 6.9 |
| 94 | 7.72 | 13.0 | 1.288 | 0.2646 | 6.2 |
| 95 | 7.76 | 13.0 | 1.405 | 0.2668 | 6.7 |
| 96 | 7.81 | 13.0 | 1.227 | 0.2671 | 5.3 |
| 97 | 7.87 | 12.9 | 1.336 | 0.2746 | 6.4 |
| 98 | 7.92 | 12.9 | 1.254 | 0.2901 | 5.9 |
| 99 | 7.96 | 12.9 | 1.317 | 0.2899 | 5.7 |
| 100 | 8.01 | 12.9 | 1.451 | 0.3021 | 7.1 |
| 101 | 8.07 | 12.9 | 1.405 | 0.3120 | 6.8 |
| 102 | 8.14 | 12.8 | 1.256 | 0.3168 | 4.9 |
| 103 | 8.21 | 12.8 | 1.266 | 0.3292 | 4.4 |
| 104 | 8.28 | 12.8 | 1.275 | 0.3467 | 5.0 |
| 105 | 8.34 | 12.7 | 1.179 | 0.3487 | 3.8 |
| 106 | 8.40 | 12.7 | 1.293 | 0.3520 | 4.1 |
| 107 | 8.47 | 12.7 | 1.067 | 0.3612 | 2.7 |
| 108 | 8.54 | 12.7 | 1.178 | 0.3657 | 3.4 |
| 109 | 8.62 | 12.6 | 1.074 | 0.3880 | 2.7 |
| 110 | 8.66 | 12.6 | 0.862 | 0.3951 | 1.7 |
| 111 | 8.72 | 12.6 | 0.995 | 0.3988 | 2.2 |
| 112 | 8.80 | 12.5 | 1.094 | 0.4117 | 2.6 |
| 113 | 8.85 | 12.5 | 0.800 | 0.4303 | 1.4 |
| 114 | 8.89 | 12.5 | 0.923 | 0.4511 | 1.7 |
| 115 | 8.94 | 12.5 | 0.808 | 0.4425 | 1.3 |
| 116 | 8.98 | 12.5 | 0.789 | 0.4505 | 1.5 |
| 117 | 9.03 | 12.4 | 0.763 | 0.4616 | 1.2 |
| 118 | 9.06 | 12.4 | 0.794 | 0.4704 | 1.2 |
| 119 | 9.09 | 12.4 | 0.710 | 0.4809 | 1.2 |
| 120 | 9.13 | 12.4 | 0.685 | 0.4874 | 0.9 |
| 121 | 9.17 | 12.4 | 0.806 | 0.5003 | 1.1 |
| 122 | 9.19 | 12.4 | 0.733 | 0.4880 | 1.0 |
| 123 | 9.23 | 12.3 | 0.707 | 0.4929 | 1.0 |
| 124 | 9.26 | 12.3 | 0.747 | 0.4904 | 1.1 |
| 125 | 9.29 | 12.3 | 0.753 | 0.5029 | 1.0 |
| 126 | 9.32 | 12.3 | 0.661 | 0.4995 | 0.7 |
| 127 | 9.36 | 12.3 | 0.630 | 0.5083 | 0.7 |
| 128 | 9.39 | 12.3 | 0.686 | 0.5107 | 0.7 |
| 129 | 9.43 | 12.3 | 0.613 | 0.5128 | 0.6 |
| 130 | 9.46 | 12.2 | 0.623 | 0.5366 | 0.5 |
| 131 | 9.50 | 12.2 | 0.535 | 0.5492 | 0.5 |
| 132 | 9.53 | 12.2 | 0.550 | 0.5672 | 0.4 |
| 133 | 9.57 | 12.2 | 0.561 | 0.5752 | 0.4 |
| 134 | 9.60 | 12.2 | 0.542 | 0.5705 | 0.4 |
| 135 | 9.64 | 12.2 | 0.521 | 0.5635 | 0.4 |
| 136 | 9.68 | 12.1 | 0.476 | 0.5636 | 0.3 |
| 137 | 9.78 | 12.1 | 0.384 | 0.5396 | 0.2 |
| 138 | 9.79 | 12.1 | 0.399 | 0.5400 | 0.2 |

The heat capacity comes to 1.85 MJ/(m³ K), and the last column to 1.72 W/(m K). The mean mode moves at 1.42 km/s and has a width of 0.27 THz, against a mean spacing between branches of 9.97/138 = 0.072 THz. Weighted by the particle conductivity, the median speed is 2.41 km/s, the median lifetime 0.93 ps and the median mean free path 2.4 nm.

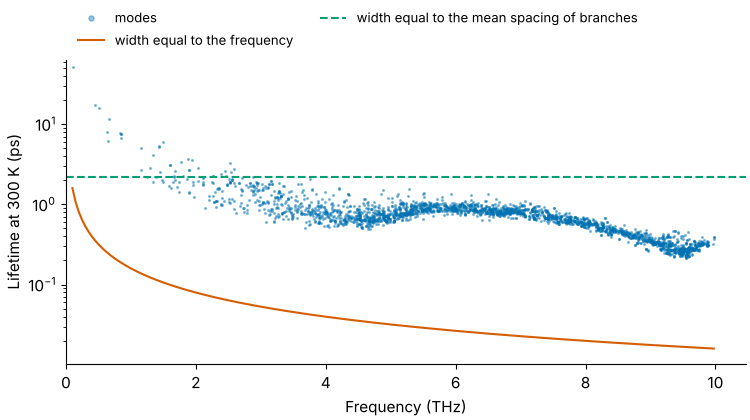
The lifetimes at 300 K of 2,500 modes of F2, picked at random from the mesh's distinct wave vectors. Modes below the dashed line overlap their neighbours, as do some above it where branches crowd. Below the solid line a mode would hardly oscillate, and none of those drawn lies there.

#### The conductivity

Conductivities are in W/(m K). x, y and z are the Cartesian axes in which the conventional cell's unit vectors are a = (1.000, 0.006, −0.002), b = (0.255, 0.967, −0.006), c = (0.002, 0.002, 1.000).

| T (K) | xx | yy | zz | yz | xz | xy | Mean as particles | Mean between branches | Mean in total | Width ÷ frequency, capped at 100%, mean by heat capacity |
| --- | --- | --- | --- | --- | --- | --- | --- | --- | --- | --- |
| 50 | 14.856 | 12.929 | 5.517 | 0.529 | −0.225 | −0.170 | 10.867 | 0.234 | 11.101 | 0.3% |
| 100 | 8.542 | 6.533 | 2.209 | 0.132 | −0.067 | −0.031 | 4.859 | 0.903 | 5.761 | 1.1% |
| 150 | 6.535 | 5.069 | 1.960 | 0.084 | −0.042 | −0.015 | 3.287 | 1.235 | 4.521 | 1.9% |
| 200 | 5.383 | 4.301 | 1.930 | 0.064 | −0.032 | −0.010 | 2.515 | 1.356 | 3.871 | 2.6% |
| 300 | 4.032 | 3.387 | 1.881 | 0.040 | −0.022 | −0.007 | 1.720 | 1.379 | 3.100 | 3.9% |
| 400 | 3.257 | 2.832 | 1.797 | 0.025 | −0.016 | −0.006 | 1.307 | 1.321 | 2.629 | 5.3% |
| 500 | 2.753 | 2.455 | 1.702 | 0.016 | −0.013 | −0.005 | 1.054 | 1.249 | 2.303 | 6.6% |
| 600 | 2.400 | 2.180 | 1.608 | 0.009 | −0.010 | −0.004 | 0.883 | 1.179 | 2.063 | 7.9% |
| 750 | 2.031 | 1.882 | 1.480 | 0.004 | −0.007 | −0.004 | 0.710 | 1.087 | 1.797 | 9.9% |
| 900 | 1.774 | 1.669 | 1.369 | 0.000 | −0.006 | −0.003 | 0.594 | 1.010 | 1.604 | 11.9% |

At 300 K the principal values are 1.88, 3.39 and 4.03, and the terms between branches give 45% of the mean. From 300 to 600 K the mean goes as T to the power −0.59, where particles with a classical heat capacity would give −1. The value at 50 K hangs on few modes, and is the least sure.

With the heat capacity C, the mean conductivity gives the diffusivity κ/C, which sets how fast a change of temperature spreads, and the effusivity √(κC), which sets how much heat a surface takes up.

| T (K) | κ (W/(m K)) | C (MJ/(m³ K)) | Diffusivity (mm²/s) | Effusivity (W √s/(m² K)) |
| --- | --- | --- | --- | --- |
| 100 | 5.76 | 1.01 | 5.73 | 2410 |
| 300 | 3.10 | 1.85 | 1.67 | 2400 |
| 600 | 2.06 | 1.99 | 1.04 | 2030 |

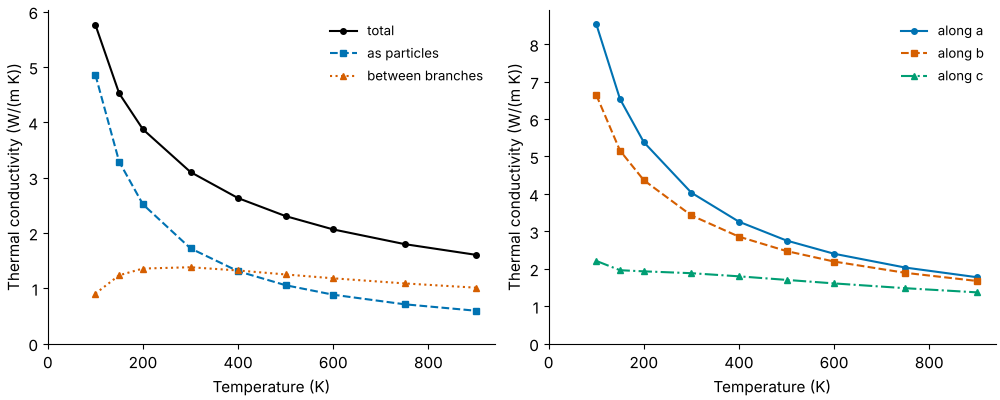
The lattice's thermal conductivity of F2, from the first run (on a mesh, with Lorentzian lines), as the mean over directions with its two parts (left), and in total along the conventional cell's axes (right).

#### Which phonons carry it

| Frequency (THz) | Particle conductivity at 300 K (mW/(m K)) |
| --- | --- |
| 0.00 to 0.50 | 84.9 |
| 0.50 to 1.00 | 38.8 |
| 1.00 to 1.50 | 78.3 |
| 1.50 to 2.00 | 86.6 |
| 2.00 to 2.49 | 129.1 |
| 2.49 to 2.99 | 103.2 |
| 2.99 to 3.49 | 130.1 |
| 3.49 to 3.99 | 112.4 |
| 3.99 to 4.49 | 106.9 |
| 4.49 to 4.99 | 116.7 |
| 4.99 to 5.49 | 168.1 |
| 5.49 to 5.99 | 125.5 |
| 5.99 to 6.48 | 117.3 |
| 6.48 to 6.98 | 129.0 |
| 6.98 to 7.48 | 68.8 |
| 7.48 to 7.98 | 60.2 |
| 7.98 to 8.48 | 26.3 |
| 8.48 to 8.98 | 18.8 |
| 8.98 to 9.48 | 15.6 |
| 9.48 to 9.98 | 3.6 |

| Mean free path up to (nm) | Share of the particle conductivity |
| --- | --- |
| 0.24 | 0.4% |
| 0.48 | 1.7% |
| 0.96 | 7.3% |
| 1.9 | 35.5% |
| 3.9 | 72.9% |
| 7.7 | 85.9% |
| 15 | 91.8% |
| 31 | 95.3% |
| 62 | 95.3% |
| 124 | 95.8% |
| 247 | 97.3% |

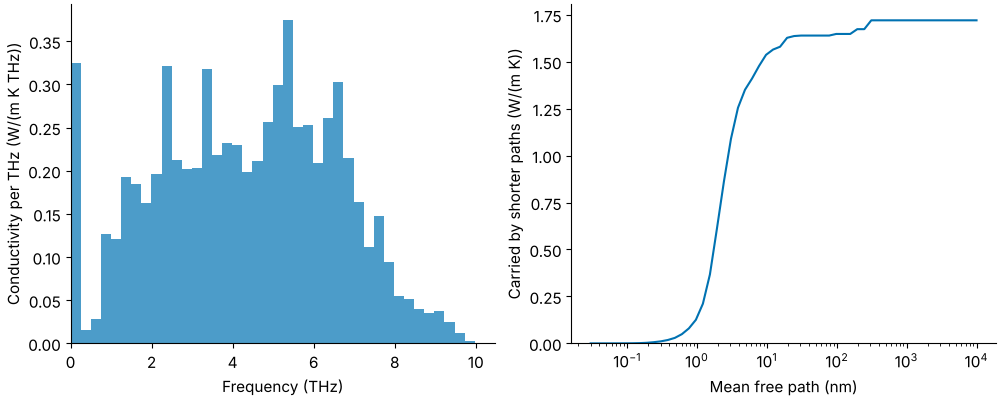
Which phonons of F2 carry the particle part of the conductivity at 300 K, by frequency (left) and accumulated over mean free path (right). Half of it comes from under 4.4 THz, and half from paths shorter than 2.4 nm.

Walls a distance L apart add a rate of about v/L to each mode. This is the mean conductivity with them, taking the terms between branches as unchanged, beside that of an isotopically pure crystal.

| T (K) | Large crystal | L = 10 nm | L = 30 nm | L = 100 nm | L = 1,000 nm | No isotopes |
| --- | --- | --- | --- | --- | --- | --- |
| 100 | 5.76 | 2.95 | 3.99 | 4.83 | 5.52 | 6.19 |
| 300 | 3.10 | 2.65 | 2.87 | 2.99 | 3.08 | 3.17 |
| 600 | 2.06 | 1.92 | 1.99 | 2.03 | 2.06 | 2.08 |

#### Convergence

At 300 K, as means over directions in W/(m K):

| Run | Wave vectors | Range of the constants (Å) | As particles | Between branches | Total |
| --- | --- | --- | --- | --- | --- |
| Main | 150 | 6.04 | 1.720 | 1.379 | 3.100 |
| Coarser mesh | 45 | 6.04 | 1.667 | 1.347 | 3.014 |
| Coarser mesh and shorter range | 45 | 4.93 | 1.555 | 1.323 | 2.878 |

The runs' differences give an error bar on the mean at 300 K. Where the finer mesh gives more, what a mesh misses is taken to go as its spacing.

| Source | Arithmetic | Change (W/(m K)) |
| --- | --- | --- |
| Mesh, carried on to an endless one | (3.100 − 3.014)/(∛(150/45) − 1) | 0.174 |
| Range of the constants | 2.878 − 3.014 | −0.136 |

The root of the sum of their squares is 0.221 W/(m K).

A finite mesh misses the longest sound waves, and relaxation times treat collisions that keep the crystal momentum as if they resisted the flow. Both tend to make the value too low, and leaving out four-phonon scattering and defects makes it too high.

### The polymorph's values

At 300 K the mean is 3.10 ± 0.22 W/(m K). That bar is the mean's alone, and covers the mesh and the range of the third-order constants, but those constants weren't tested against DFT for F2. It doesn't cover the harmonic supercell's size, four-phonon scattering, the shift of frequencies with temperature or defects, which may matter more.

At 300 K F2 conducts 4.03, 3.42 and 1.88 W/(m K) along its conventional axes a, b and c. Half of its particle part comes from mean free paths under 2.4 nm, and grains of 30 nm would bring the mean down to 2.87 W/(m K).

The formula for the coherence counts beating within one layer, chain or molecular unit as flow, even where no force joins that unit to the next. So it can overstate the conductivity across weak bonds, and with it the mean, which the bar doesn't cover. This is the lattice's part alone. If it is a metal, as in the DFT that relaxed it, the electrons carry heat too and scatter the phonons, and both are left out. For Li in F2 42% of the rms force isn't harmonic at 600 K, so that element's motion is rough from there. The values are for a perfect crystal, and assume that the phase survives at each temperature.



Further known sources of error: the mesh of k-points or wave vectors.

## Local structure and the atoms' vibrations of polymorph F2

The phonons here are calculated in the learned interatomic potential that was used for the structure search.

Total scattering and X-ray absorption fine structure see distances between atoms, blurred by vibration. Neighbours tend to move together, so the blur is less than their separate motions would give. For two atoms joined by the unit vector d, the mean square relative displacement is σ² = d·U₁·d + d·U₂·d − 2⟨(d·u₁)(d·u₂)⟩, where U is an atom's own mean square displacement and the last term is summed over all the phonons with their phases.

Polymorph F2's values are those of ordering F2-1 (P1, 46 atoms) alone. It stands for 100% of the weight at 300 K, which is its own and that of any other orderings that weren't calculated and are assigned to it. It is periodic, so disorder among the sites isn't included.

### Polymorph F2

The phonons are the learned potential's, from a supercell of 3266 atoms and a mesh of 24×12×2 wave vectors. Distances are those of its static structure, with no thermal expansion.

#### Near contacts

Each row is a set of contacts that symmetry makes equal, in the first shell of its two elements. Two elements are listed if their shortest distance is within 1.25 times the larger of their nearest-neighbour distances. A shell ends at the widest gap in their distances that begins within 1.35 times the shortest. σ² is in Å². The last column is the share of the two atoms' separate motion at 300 K that their moving together removes.

| Pair | Length (Å) | In the primitive cell | σ² at 20 K | σ² at 100 K | σ² at 200 K | σ² at 300 K | σ² at 450 K | σ² at 600 K | Correlation |
| --- | --- | --- | --- | --- | --- | --- | --- | --- | --- |
| Li–Li | 2.983 | 1 | 0.0186 | 0.0204 | 0.0274 | 0.0367 | 0.0519 | 0.0678 | 36% |
| Li–Li | 2.983 | 2 | 0.0186 | 0.0204 | 0.0274 | 0.0367 | 0.0519 | 0.0678 | 36% |
| Li–Li | 2.984 | 1 | 0.0186 | 0.0204 | 0.0274 | 0.0367 | 0.0520 | 0.0678 | 37% |
| Li–Li | 3.013 | 2 | 0.0200 | 0.0222 | 0.0308 | 0.0417 | 0.0595 | 0.0779 | 44% |
| Li–Li | 3.013 | 2 | 0.0200 | 0.0222 | 0.0308 | 0.0417 | 0.0595 | 0.0778 | 44% |
| Li–Li | 3.019 | 2 | 0.0190 | 0.0212 | 0.0290 | 0.0391 | 0.0556 | 0.0727 | 39% |
| Li–Li | 3.019 | 2 | 0.0190 | 0.0212 | 0.0290 | 0.0391 | 0.0556 | 0.0726 | 39% |
| Li–Li | 3.030 | 2 | 0.0198 | 0.0220 | 0.0304 | 0.0412 | 0.0586 | 0.0767 | 40% |
| Li–Li | 3.030 | 2 | 0.0198 | 0.0220 | 0.0304 | 0.0412 | 0.0586 | 0.0767 | 40% |
| Li–Li | 3.038 | 2 | 0.0200 | 0.0223 | 0.0310 | 0.0420 | 0.0599 | 0.0783 | 41% |
| Li–Li | 3.038 | 2 | 0.0200 | 0.0223 | 0.0310 | 0.0420 | 0.0599 | 0.0783 | 41% |
| Li–Li | 3.044 | 1 | 0.0181 | 0.0199 | 0.0266 | 0.0355 | 0.0502 | 0.0655 | 33% |
| Li–Li | 3.044 | 1 | 0.0181 | 0.0199 | 0.0266 | 0.0355 | 0.0502 | 0.0655 | 33% |
| Li–Li | 3.046 | 2 | 0.0204 | 0.0229 | 0.0321 | 0.0437 | 0.0624 | 0.0818 | 44% |
| Li–Li | 3.046 | 2 | 0.0205 | 0.0230 | 0.0323 | 0.0439 | 0.0627 | 0.0822 | 44% |
| Li–Li | 3.046 | 2 | 0.0204 | 0.0229 | 0.0321 | 0.0437 | 0.0624 | 0.0818 | 44% |
| Li–Li | 3.046 | 2 | 0.0205 | 0.0230 | 0.0323 | 0.0439 | 0.0627 | 0.0822 | 44% |
| Li–Li | 3.047 | 2 | 0.0204 | 0.0229 | 0.0320 | 0.0436 | 0.0622 | 0.0815 | 45% |
| Li–Li | 3.047 | 2 | 0.0204 | 0.0229 | 0.0320 | 0.0436 | 0.0622 | 0.0815 | 45% |
| Li–Li | 3.052 | 2 | 0.0205 | 0.0230 | 0.0323 | 0.0440 | 0.0629 | 0.0823 | 45% |
| Li–Li | 3.052 | 2 | 0.0205 | 0.0230 | 0.0323 | 0.0440 | 0.0629 | 0.0824 | 45% |
| Li–Li | 3.052 | 2 | 0.0205 | 0.0230 | 0.0323 | 0.0440 | 0.0629 | 0.0823 | 45% |
| Li–Li | 3.052 | 2 | 0.0205 | 0.0230 | 0.0323 | 0.0440 | 0.0629 | 0.0824 | 45% |
| Li–Li | 3.052 | 2 | 0.0205 | 0.0230 | 0.0323 | 0.0439 | 0.0627 | 0.0822 | 45% |
| Li–Li | 3.052 | 2 | 0.0205 | 0.0230 | 0.0323 | 0.0439 | 0.0628 | 0.0822 | 45% |
| Li–Li | 3.053 | 1 | 0.0203 | 0.0227 | 0.0317 | 0.0430 | 0.0614 | 0.0804 | 42% |
| Li–Li | 3.053 | 1 | 0.0203 | 0.0227 | 0.0317 | 0.0430 | 0.0614 | 0.0804 | 41% |
| Li–Li | 3.053 | 2 | 0.0205 | 0.0231 | 0.0323 | 0.0440 | 0.0629 | 0.0824 | 45% |
| Li–Li | 3.053 | 2 | 0.0204 | 0.0228 | 0.0319 | 0.0434 | 0.0619 | 0.0811 | 41% |
| Li–Li | 3.053 | 2 | 0.0205 | 0.0231 | 0.0324 | 0.0441 | 0.0630 | 0.0825 | 45% |
| Li–Li | 3.053 | 2 | 0.0205 | 0.0231 | 0.0324 | 0.0441 | 0.0630 | 0.0825 | 45% |
| Li–Li | 3.053 | 2 | 0.0205 | 0.0231 | 0.0324 | 0.0441 | 0.0630 | 0.0825 | 45% |
| Li–Li | 3.053 | 2 | 0.0205 | 0.0231 | 0.0323 | 0.0440 | 0.0629 | 0.0824 | 45% |
| Li–Li | 3.053 | 2 | 0.0205 | 0.0231 | 0.0323 | 0.0440 | 0.0629 | 0.0824 | 45% |
| Li–Li | 3.053 | 2 | 0.0205 | 0.0231 | 0.0323 | 0.0440 | 0.0629 | 0.0824 | 45% |
| Li–Li | 3.053 | 2 | 0.0205 | 0.0231 | 0.0323 | 0.0440 | 0.0629 | 0.0825 | 45% |
| Li–Li | 3.053 | 2 | 0.0205 | 0.0231 | 0.0323 | 0.0440 | 0.0629 | 0.0824 | 45% |
| Li–Li | 3.053 | 2 | 0.0205 | 0.0231 | 0.0324 | 0.0441 | 0.0630 | 0.0825 | 45% |
| Li–Li | 3.054 | 1 | 0.0203 | 0.0227 | 0.0317 | 0.0430 | 0.0615 | 0.0805 | 41% |
| Li–Li | 3.054 | 2 | 0.0205 | 0.0231 | 0.0323 | 0.0440 | 0.0629 | 0.0824 | 45% |
| Li–Li | 3.054 | 1 | 0.0203 | 0.0227 | 0.0317 | 0.0430 | 0.0614 | 0.0804 | 41% |
| Li–Li | 3.054 | 1 | 0.0205 | 0.0231 | 0.0324 | 0.0441 | 0.0631 | 0.0826 | 45% |
| Li–Li | 3.054 | 2 | 0.0204 | 0.0228 | 0.0319 | 0.0434 | 0.0620 | 0.0811 | 41% |
| Li–Li | 3.054 | 2 | 0.0205 | 0.0231 | 0.0324 | 0.0441 | 0.0630 | 0.0826 | 45% |
| Li–Li | 3.054 | 2 | 0.0205 | 0.0231 | 0.0323 | 0.0440 | 0.0629 | 0.0824 | 45% |
| Li–Li | 3.055 | 1 | 0.0205 | 0.0231 | 0.0324 | 0.0441 | 0.0631 | 0.0826 | 45% |
| Li–Li | 3.056 | 2 | 0.0205 | 0.0231 | 0.0324 | 0.0441 | 0.0630 | 0.0825 | 44% |
| Li–Li | 3.056 | 2 | 0.0199 | 0.0222 | 0.0307 | 0.0416 | 0.0592 | 0.0775 | 37% |
| Li–Li | 3.056 | 2 | 0.0199 | 0.0222 | 0.0307 | 0.0416 | 0.0592 | 0.0775 | 37% |
| Li–Li | 3.056 | 2 | 0.0205 | 0.0231 | 0.0324 | 0.0441 | 0.0630 | 0.0826 | 44% |
| Li–Li | 3.058 | 1 | 0.0202 | 0.0225 | 0.0313 | 0.0424 | 0.0605 | 0.0792 | 39% |
| Li–Li | 3.058 | 1 | 0.0202 | 0.0225 | 0.0313 | 0.0424 | 0.0605 | 0.0792 | 39% |
| Li–Li | 3.058 | 2 | 0.0203 | 0.0228 | 0.0318 | 0.0432 | 0.0618 | 0.0809 | 42% |
| Li–Li | 3.058 | 2 | 0.0203 | 0.0228 | 0.0318 | 0.0433 | 0.0618 | 0.0809 | 42% |
| Li–Li | 3.059 | 1 | 0.0204 | 0.0228 | 0.0319 | 0.0434 | 0.0619 | 0.0811 | 42% |
| Li–Li | 3.059 | 2 | 0.0204 | 0.0228 | 0.0319 | 0.0434 | 0.0619 | 0.0811 | 42% |
| Li–Li | 3.059 | 2 | 0.0203 | 0.0228 | 0.0319 | 0.0433 | 0.0619 | 0.0810 | 42% |
| Li–Li | 3.059 | 2 | 0.0203 | 0.0228 | 0.0319 | 0.0433 | 0.0619 | 0.0811 | 42% |
| Li–Li | 3.059 | 1 | 0.0207 | 0.0234 | 0.0329 | 0.0449 | 0.0642 | 0.0842 | 42% |
| Li–Li | 3.059 | 2 | 0.0203 | 0.0228 | 0.0319 | 0.0433 | 0.0619 | 0.0810 | 42% |
| Li–Li | 3.060 | 2 | 0.0208 | 0.0234 | 0.0329 | 0.0449 | 0.0643 | 0.0842 | 42% |
| Li–Li | 3.060 | 1 | 0.0204 | 0.0228 | 0.0319 | 0.0434 | 0.0619 | 0.0811 | 42% |
| Li–Li | 3.060 | 2 | 0.0204 | 0.0228 | 0.0319 | 0.0434 | 0.0619 | 0.0811 | 42% |
| Li–Li | 3.060 | 1 | 0.0208 | 0.0234 | 0.0330 | 0.0449 | 0.0643 | 0.0842 | 42% |
| Li–Li | 3.060 | 1 | 0.0204 | 0.0228 | 0.0319 | 0.0434 | 0.0620 | 0.0811 | 41% |
| Li–Li | 3.061 | 1 | 0.0189 | 0.0207 | 0.0280 | 0.0376 | 0.0533 | 0.0696 | 30% |
| Li–Li | 3.061 | 1 | 0.0206 | 0.0232 | 0.0327 | 0.0445 | 0.0637 | 0.0834 | 44% |
| Li–Li | 3.061 | 1 | 0.0206 | 0.0233 | 0.0327 | 0.0446 | 0.0637 | 0.0835 | 43% |
| Li–Li | 3.061 | 1 | 0.0207 | 0.0233 | 0.0327 | 0.0446 | 0.0638 | 0.0836 | 43% |
| Li–Li | 3.061 | 1 | 0.0207 | 0.0233 | 0.0327 | 0.0446 | 0.0638 | 0.0836 | 43% |
| Li–Li | 3.061 | 1 | 0.0204 | 0.0228 | 0.0317 | 0.0431 | 0.0616 | 0.0806 | 40% |
| Li–Li | 3.061 | 1 | 0.0206 | 0.0232 | 0.0327 | 0.0445 | 0.0637 | 0.0834 | 44% |
| Li–Li | 3.061 | 1 | 0.0206 | 0.0233 | 0.0327 | 0.0446 | 0.0638 | 0.0836 | 43% |
| Li–Li | 3.061 | 1 | 0.0204 | 0.0229 | 0.0320 | 0.0435 | 0.0621 | 0.0813 | 41% |
| Li–Li | 3.061 | 1 | 0.0206 | 0.0233 | 0.0327 | 0.0446 | 0.0638 | 0.0835 | 44% |
| Li–Li | 3.061 | 1 | 0.0204 | 0.0229 | 0.0320 | 0.0436 | 0.0622 | 0.0815 | 41% |
| Li–Li | 3.061 | 1 | 0.0207 | 0.0233 | 0.0329 | 0.0448 | 0.0641 | 0.0840 | 43% |
| Li–Li | 3.061 | 1 | 0.0205 | 0.0231 | 0.0324 | 0.0441 | 0.0630 | 0.0825 | 42% |
| Li–Li | 3.061 | 1 | 0.0206 | 0.0233 | 0.0327 | 0.0446 | 0.0638 | 0.0835 | 44% |
| Li–Li | 3.061 | 3 | 0.0204 | 0.0229 | 0.0320 | 0.0435 | 0.0621 | 0.0813 | 41% |
| Li–Li | 3.061 | 1 | 0.0206 | 0.0233 | 0.0327 | 0.0446 | 0.0638 | 0.0836 | 44% |
| Li–Li | 3.061 | 1 | 0.0206 | 0.0233 | 0.0327 | 0.0446 | 0.0638 | 0.0835 | 44% |
| Li–Li | 3.061 | 2 | 0.0204 | 0.0229 | 0.0320 | 0.0435 | 0.0621 | 0.0813 | 41% |
| Li–Li | 3.061 | 1 | 0.0206 | 0.0233 | 0.0327 | 0.0446 | 0.0638 | 0.0835 | 44% |
| Li–Li | 3.061 | 1 | 0.0206 | 0.0233 | 0.0327 | 0.0446 | 0.0638 | 0.0836 | 44% |
| Li–Li | 3.061 | 1 | 0.0206 | 0.0232 | 0.0327 | 0.0445 | 0.0637 | 0.0834 | 44% |
| Li–Li | 3.061 | 2 | 0.0204 | 0.0229 | 0.0320 | 0.0435 | 0.0621 | 0.0813 | 41% |
| Li–Li | 3.061 | 1 | 0.0204 | 0.0228 | 0.0317 | 0.0431 | 0.0616 | 0.0806 | 40% |
| Li–Li | 3.061 | 1 | 0.0206 | 0.0233 | 0.0327 | 0.0446 | 0.0638 | 0.0836 | 44% |
| Li–Li | 3.061 | 1 | 0.0206 | 0.0233 | 0.0327 | 0.0446 | 0.0638 | 0.0835 | 44% |
| Li–Li | 3.061 | 2 | 0.0204 | 0.0229 | 0.0320 | 0.0435 | 0.0621 | 0.0813 | 41% |
| Li–Li | 3.061 | 1 | 0.0206 | 0.0233 | 0.0327 | 0.0446 | 0.0637 | 0.0835 | 38% |
| Li–Li | 3.061 | 1 | 0.0206 | 0.0233 | 0.0327 | 0.0446 | 0.0637 | 0.0835 | 43% |
| Li–Li | 3.061 | 1 | 0.0206 | 0.0232 | 0.0327 | 0.0445 | 0.0637 | 0.0834 | 44% |
| Li–Li | 3.061 | 1 | 0.0205 | 0.0230 | 0.0323 | 0.0439 | 0.0628 | 0.0822 | 41% |
| Li–Li | 3.061 | 1 | 0.0205 | 0.0230 | 0.0323 | 0.0440 | 0.0629 | 0.0824 | 42% |
| Li–Li | 3.061 | 2 | 0.0204 | 0.0229 | 0.0320 | 0.0435 | 0.0621 | 0.0813 | 41% |
| Li–Li | 3.061 | 1 | 0.0206 | 0.0233 | 0.0327 | 0.0446 | 0.0638 | 0.0835 | 44% |
| Li–Li | 3.061 | 1 | 0.0206 | 0.0232 | 0.0327 | 0.0446 | 0.0637 | 0.0835 | 44% |
| Li–Li | 3.061 | 1 | 0.0207 | 0.0233 | 0.0329 | 0.0448 | 0.0641 | 0.0840 | 43% |
| Li–Li | 3.061 | 1 | 0.0206 | 0.0233 | 0.0327 | 0.0446 | 0.0638 | 0.0836 | 44% |
| Li–Li | 3.061 | 1 | 0.0206 | 0.0233 | 0.0328 | 0.0446 | 0.0638 | 0.0836 | 43% |
| Li–Li | 3.061 | 1 | 0.0205 | 0.0230 | 0.0323 | 0.0439 | 0.0628 | 0.0822 | 41% |
| Li–Li | 3.061 | 1 | 0.0206 | 0.0233 | 0.0327 | 0.0446 | 0.0638 | 0.0836 | 44% |
| Li–Li | 3.061 | 1 | 0.0206 | 0.0233 | 0.0327 | 0.0446 | 0.0638 | 0.0836 | 44% |
| Li–Li | 3.061 | 1 | 0.0189 | 0.0207 | 0.0280 | 0.0376 | 0.0533 | 0.0696 | 30% |
| Li–Li | 3.061 | 1 | 0.0206 | 0.0233 | 0.0327 | 0.0446 | 0.0638 | 0.0835 | 44% |
| Li–Li | 3.061 | 1 | 0.0206 | 0.0233 | 0.0327 | 0.0446 | 0.0638 | 0.0835 | 45% |
| Li–Li | 3.061 | 1 | 0.0206 | 0.0232 | 0.0327 | 0.0446 | 0.0637 | 0.0835 | 44% |
| Li–Li | 3.061 | 1 | 0.0206 | 0.0233 | 0.0327 | 0.0446 | 0.0637 | 0.0835 | 38% |
| Li–Li | 3.061 | 1 | 0.0206 | 0.0233 | 0.0327 | 0.0446 | 0.0638 | 0.0835 | 44% |
| Li–Li | 3.061 | 1 | 0.0206 | 0.0233 | 0.0327 | 0.0446 | 0.0638 | 0.0836 | 44% |
| Li–Li | 3.062 | 2 | 0.0206 | 0.0232 | 0.0326 | 0.0444 | 0.0635 | 0.0832 | 44% |
| Li–Li | 3.062 | 2 | 0.0204 | 0.0228 | 0.0319 | 0.0434 | 0.0620 | 0.0812 | 41% |
| Li–Li | 3.062 | 2 | 0.0204 | 0.0229 | 0.0320 | 0.0435 | 0.0621 | 0.0813 | 41% |
| Li–Li | 3.062 | 2 | 0.0204 | 0.0229 | 0.0320 | 0.0435 | 0.0621 | 0.0813 | 40% |
| Li–Li | 3.062 | 2 | 0.0204 | 0.0228 | 0.0319 | 0.0434 | 0.0620 | 0.0812 | 41% |
| Li–Li | 3.062 | 1 | 0.0204 | 0.0229 | 0.0320 | 0.0435 | 0.0621 | 0.0813 | 41% |
| Li–Li | 3.062 | 2 | 0.0204 | 0.0229 | 0.0320 | 0.0435 | 0.0621 | 0.0813 | 40% |
| Li–Li | 3.062 | 2 | 0.0204 | 0.0229 | 0.0320 | 0.0435 | 0.0621 | 0.0814 | 41% |
| Li–Li | 3.062 | 1 | 0.0204 | 0.0229 | 0.0321 | 0.0436 | 0.0623 | 0.0816 | 41% |
| Li–Li | 3.062 | 1 | 0.0204 | 0.0229 | 0.0320 | 0.0436 | 0.0622 | 0.0815 | 41% |
| Li–Li | 3.062 | 1 | 0.0204 | 0.0229 | 0.0321 | 0.0436 | 0.0623 | 0.0816 | 41% |
| Li–Li | 3.062 | 2 | 0.0204 | 0.0229 | 0.0320 | 0.0435 | 0.0621 | 0.0814 | 41% |
| Li–Li | 3.062 | 1 | 0.0204 | 0.0229 | 0.0321 | 0.0436 | 0.0623 | 0.0816 | 41% |
| Li–Li | 3.062 | 2 | 0.0204 | 0.0229 | 0.0320 | 0.0435 | 0.0622 | 0.0814 | 41% |
| Li–Li | 3.062 | 1 | 0.0204 | 0.0229 | 0.0321 | 0.0436 | 0.0623 | 0.0816 | 41% |
| Li–Li | 3.062 | 2 | 0.0206 | 0.0232 | 0.0326 | 0.0444 | 0.0635 | 0.0832 | 44% |
| Li–Li | 3.062 | 2 | 0.0204 | 0.0229 | 0.0320 | 0.0435 | 0.0621 | 0.0813 | 41% |
| Li–Li | 3.063 | 2 | 0.0204 | 0.0229 | 0.0320 | 0.0436 | 0.0622 | 0.0815 | 41% |
| Li–Li | 3.063 | 1 | 0.0204 | 0.0229 | 0.0321 | 0.0436 | 0.0623 | 0.0816 | 41% |
| Li–Li | 3.063 | 1 | 0.0204 | 0.0229 | 0.0321 | 0.0436 | 0.0623 | 0.0816 | 41% |
| Li–Li | 3.064 | 1 | 0.0205 | 0.0230 | 0.0323 | 0.0440 | 0.0629 | 0.0824 | 40% |
| Li–Li | 3.064 | 1 | 0.0205 | 0.0230 | 0.0322 | 0.0439 | 0.0627 | 0.0821 | 40% |
| Li–Li | 3.064 | 1 | 0.0205 | 0.0230 | 0.0323 | 0.0440 | 0.0629 | 0.0823 | 40% |
| Li–Li | 3.064 | 2 | 0.0204 | 0.0229 | 0.0320 | 0.0436 | 0.0622 | 0.0815 | 41% |
| Li–Li | 3.064 | 1 | 0.0205 | 0.0230 | 0.0322 | 0.0439 | 0.0627 | 0.0822 | 40% |
| Li–Li | 3.067 | 1 | 0.0205 | 0.0230 | 0.0323 | 0.0439 | 0.0628 | 0.0822 | 40% |
| Li–Li | 3.067 | 1 | 0.0205 | 0.0230 | 0.0323 | 0.0439 | 0.0628 | 0.0822 | 40% |
| Li–Li | 3.067 | 1 | 0.0205 | 0.0230 | 0.0323 | 0.0440 | 0.0628 | 0.0823 | 41% |
| Li–Li | 3.067 | 1 | 0.0205 | 0.0230 | 0.0323 | 0.0440 | 0.0628 | 0.0823 | 41% |
| Li–Li | 3.067 | 1 | 0.0205 | 0.0230 | 0.0323 | 0.0439 | 0.0628 | 0.0822 | 41% |
| Li–Li | 3.067 | 1 | 0.0205 | 0.0230 | 0.0323 | 0.0439 | 0.0628 | 0.0822 | 41% |
| Li–Li | 3.068 | 1 | 0.0205 | 0.0230 | 0.0322 | 0.0439 | 0.0627 | 0.0821 | 40% |
| Li–Li | 3.068 | 1 | 0.0205 | 0.0230 | 0.0323 | 0.0440 | 0.0628 | 0.0823 | 41% |
| Li–Li | 3.068 | 1 | 0.0205 | 0.0230 | 0.0323 | 0.0440 | 0.0628 | 0.0823 | 41% |
| Li–Li | 3.068 | 1 | 0.0205 | 0.0230 | 0.0323 | 0.0440 | 0.0628 | 0.0823 | 41% |
| Li–Li | 3.068 | 1 | 0.0205 | 0.0230 | 0.0322 | 0.0439 | 0.0627 | 0.0821 | 40% |
| Li–Li | 3.069 | 1 | 0.0205 | 0.0231 | 0.0323 | 0.0440 | 0.0629 | 0.0824 | 40% |
| Li–Li | 3.070 | 1 | 0.0205 | 0.0231 | 0.0324 | 0.0440 | 0.0630 | 0.0825 | 40% |
| Li–Li | 3.078 | 1 | 0.0206 | 0.0232 | 0.0326 | 0.0444 | 0.0635 | 0.0832 | 39% |
| Li–Li | 3.078 | 1 | 0.0206 | 0.0232 | 0.0326 | 0.0444 | 0.0635 | 0.0832 | 40% |
| Li–Li | 3.086 | 2 | 0.0205 | 0.0230 | 0.0322 | 0.0438 | 0.0626 | 0.0820 | 37% |
| Li–Li | 3.086 | 1 | 0.0205 | 0.0230 | 0.0322 | 0.0438 | 0.0626 | 0.0820 | 37% |
| Li–Li | 3.087 | 1 | 0.0205 | 0.0230 | 0.0322 | 0.0438 | 0.0626 | 0.0820 | 37% |
| Li–Li | 3.088 | 1 | 0.0207 | 0.0234 | 0.0329 | 0.0449 | 0.0642 | 0.0841 | 37% |
| Li–Li | 3.088 | 1 | 0.0207 | 0.0234 | 0.0329 | 0.0449 | 0.0642 | 0.0841 | 37% |
| Li–Li | 3.098 | 1 | 0.0214 | 0.0244 | 0.0348 | 0.0478 | 0.0685 | 0.0899 | 37% |
| Li–Li | 3.098 | 1 | 0.0214 | 0.0244 | 0.0349 | 0.0478 | 0.0685 | 0.0899 | 37% |
| Li–Li | 3.106 | 2 | 0.0196 | 0.0220 | 0.0306 | 0.0414 | 0.0590 | 0.0772 | 34% |
| Li–Li | 3.107 | 2 | 0.0196 | 0.0220 | 0.0306 | 0.0414 | 0.0590 | 0.0772 | 34% |
| Li–Li | 3.130 | 1 | 0.0199 | 0.0224 | 0.0312 | 0.0424 | 0.0605 | 0.0791 | 25% |
| Li–Li | 3.130 | 1 | 0.0199 | 0.0224 | 0.0312 | 0.0424 | 0.0605 | 0.0791 | 25% |
| Li–Zr | 3.186 | 2 | 0.0103 | 0.0115 | 0.0158 | 0.0213 | 0.0302 | 0.0395 | 38% |
| Li–Zr | 3.186 | 2 | 0.0103 | 0.0115 | 0.0158 | 0.0213 | 0.0302 | 0.0395 | 38% |
| Li–Zr | 3.207 | 1 | 0.0109 | 0.0124 | 0.0174 | 0.0237 | 0.0339 | 0.0444 | 39% |
| Li–Zr | 3.207 | 1 | 0.0109 | 0.0124 | 0.0174 | 0.0237 | 0.0339 | 0.0444 | 39% |
| Li–Zr | 3.208 | 1 | 0.0109 | 0.0124 | 0.0174 | 0.0237 | 0.0339 | 0.0444 | 39% |
| Li–Zr | 3.208 | 1 | 0.0109 | 0.0124 | 0.0174 | 0.0237 | 0.0339 | 0.0444 | 39% |
| Li–Zr | 3.210 | 1 | 0.0108 | 0.0122 | 0.0170 | 0.0231 | 0.0330 | 0.0432 | 40% |
| Li–Zr | 3.210 | 1 | 0.0108 | 0.0122 | 0.0170 | 0.0231 | 0.0330 | 0.0432 | 40% |
| Li–Zr | 3.253 | 1 | 0.0108 | 0.0122 | 0.0171 | 0.0233 | 0.0333 | 0.0436 | 38% |
| Li–Zr | 3.253 | 2 | 0.0108 | 0.0122 | 0.0171 | 0.0233 | 0.0333 | 0.0436 | 38% |
| Li–Zr | 3.254 | 1 | 0.0108 | 0.0122 | 0.0172 | 0.0233 | 0.0333 | 0.0436 | 38% |
| Ti–Ti | 2.971 | 1 | 0.0039 | 0.0049 | 0.0075 | 0.0106 | 0.0154 | 0.0204 | 47% |
| Ti–Ti | 2.972 | 1 | 0.0039 | 0.0049 | 0.0075 | 0.0106 | 0.0154 | 0.0204 | 48% |
| Ti–Ti | 3.061 | 1 | 0.0043 | 0.0056 | 0.0090 | 0.0129 | 0.0189 | 0.0249 | 38% |
| Ti–Ti | 3.061 | 1 | 0.0043 | 0.0056 | 0.0090 | 0.0129 | 0.0189 | 0.0249 | 38% |
| Ti–Ti | 3.155 | 1 | 0.0044 | 0.0059 | 0.0095 | 0.0136 | 0.0199 | 0.0263 | 34% |
| Zr–Ti | 3.008 | 1 | 0.0030 | 0.0039 | 0.0062 | 0.0087 | 0.0128 | 0.0169 | 65% |
| Zr–Ti | 3.008 | 1 | 0.0030 | 0.0039 | 0.0062 | 0.0087 | 0.0128 | 0.0168 | 65% |
| Zr–Ti | 3.013 | 2 | 0.0032 | 0.0042 | 0.0068 | 0.0096 | 0.0141 | 0.0187 | 60% |
| Zr–Ti | 3.013 | 2 | 0.0032 | 0.0042 | 0.0068 | 0.0096 | 0.0141 | 0.0187 | 60% |
| Zr–Ti | 3.014 | 2 | 0.0031 | 0.0040 | 0.0062 | 0.0088 | 0.0129 | 0.0170 | 62% |
| Zr–Ti | 3.014 | 2 | 0.0031 | 0.0040 | 0.0062 | 0.0088 | 0.0129 | 0.0170 | 62% |
| Zr–Ti | 3.032 | 2 | 0.0032 | 0.0041 | 0.0065 | 0.0093 | 0.0136 | 0.0180 | 56% |
| Zr–Ti | 3.032 | 2 | 0.0032 | 0.0041 | 0.0065 | 0.0093 | 0.0136 | 0.0180 | 56% |
| Zr–Zr | 3.020 | 1 | 0.0024 | 0.0032 | 0.0051 | 0.0073 | 0.0108 | 0.0142 | 59% |
| Zr–Zr | 3.020 | 1 | 0.0024 | 0.0032 | 0.0051 | 0.0073 | 0.0108 | 0.0142 | 59% |
| Zr–Zr | 3.061 | 1 | 0.0026 | 0.0035 | 0.0058 | 0.0083 | 0.0122 | 0.0162 | 52% |
| Zr–Zr | 3.061 | 1 | 0.0025 | 0.0034 | 0.0055 | 0.0080 | 0.0117 | 0.0155 | 58% |
| Zr–Zr | 3.061 | 1 | 0.0025 | 0.0034 | 0.0055 | 0.0080 | 0.0117 | 0.0155 | 58% |
| Zr–Zr | 3.061 | 1 | 0.0026 | 0.0035 | 0.0058 | 0.0083 | 0.0122 | 0.0162 | 53% |
| Zr–Zr | 3.107 | 2 | 0.0026 | 0.0036 | 0.0061 | 0.0087 | 0.0129 | 0.0171 | 52% |
| Zr–Zr | 3.107 | 2 | 0.0026 | 0.0036 | 0.0061 | 0.0087 | 0.0129 | 0.0171 | 52% |

Where a shell is narrow, a measurement sees its thermal σ² and the static variance of its lengths added together. By kind, and split at any gap of over 0.2 Å, these are:

| Pair | Contacts in the primitive cell | Mean length (Å) | Static variance (Å²) | Thermal σ² at 20 K (Å²) | At 300 K | Range of lengths (Å) | Range of σ² at 300 K |
| --- | --- | --- | --- | --- | --- | --- | --- |
| Li–Li | 233 | 3.057 | 0.0003 | 0.0203 | 0.0434 | 2.983 to 3.130 | 0.0355 to 0.0478 |
| Li–Zr | 14 | 3.215 | 0.0007 | 0.0107 | 0.0228 | 3.186 to 3.254 | 0.0213 to 0.0237 |
| Ti–Ti | 5 | 3.044 | 0.0047 | 0.0042 | 0.0121 | 2.971 to 3.155 | 0.0106 to 0.0136 |
| Zr–Ti | 14 | 3.018 | 0.0001 | 0.0032 | 0.0092 | 3.008 to 3.032 | 0.0087 to 0.0096 |
| Zr–Zr | 10 | 3.071 | 0.0011 | 0.0025 | 0.0082 | 3.020 to 3.107 | 0.0073 to 0.0087 |

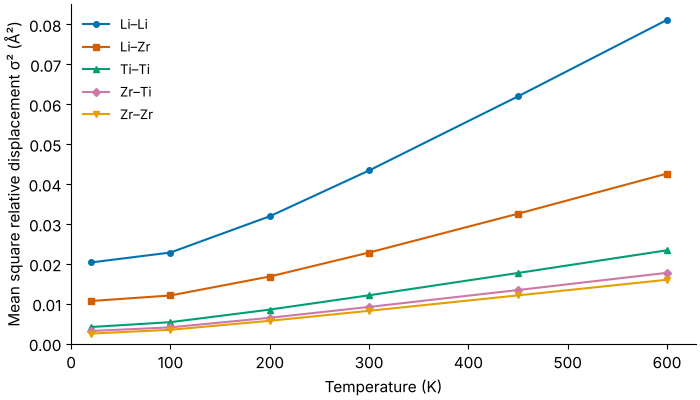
The mean σ² of each kind of near contact in F2. A stiff bond has a small value that rises slowly.

#### Pair distribution

Every pair within 13.5 Å adds a Gaussian of variance σ² at its distance. With ρᵢⱼ(r) the pairs of two elements per Å and per atom, each counted from both of its atoms, ρ the atoms per Å³ and w an element's weight, G(r) = Σ wᵢ·wⱼ·ρᵢⱼ(r)/(⟨w⟩²·r) − 4πr·ρ. Here ρ = 1/20.327. For X-rays w is taken as the atomic number, and for neutrons it is the natural element's scattering length in pymatgen's table. That length is negative for Li and Ti, whose pairs with the other elements give negative peaks. At 300 K, in 1/Å²:

| r (Å) | X-rays | neutrons |
| --- | --- | --- |
| 1.20 | −0.74 | −0.74 |
| 1.30 | −0.80 | −0.80 |
| 1.40 | −0.87 | −0.87 |
| 1.50 | −0.93 | −0.93 |
| 1.60 | −0.99 | −0.99 |
| 1.70 | −1.05 | −1.05 |
| 1.80 | −1.11 | −1.11 |
| 1.90 | −1.17 | −1.17 |
| 2.00 | −1.24 | −1.24 |
| 2.10 | −1.30 | −1.30 |
| 2.20 | −1.36 | −1.36 |
| 2.30 | −1.42 | −1.39 |
| 2.40 | −1.47 | −1.34 |
| 2.50 | −1.51 | −0.98 |
| 2.60 | −1.48 | 0.15 |
| 2.70 | −1.24 | 2.60 |
| 2.80 | 0.83 | 6.04 |
| 2.90 | 11.99 | 9.21 |
| 3.00 | 31.47 | 16.60 |
| 3.10 | 29.70 | 21.97 |
| 3.20 | 10.77 | 12.56 |
| 3.30 | 1.10 | 3.05 |
| 3.40 | −1.17 | −0.31 |
| 3.50 | −1.85 | −1.38 |
| 3.60 | −2.14 | −1.82 |
| 3.70 | −2.25 | −1.90 |
| 3.80 | −2.27 | −1.65 |
| 3.90 | −2.11 | −0.98 |
| 4.00 | −1.28 | 0.16 |
| 4.10 | 1.15 | 1.59 |
| 4.20 | 5.07 | 2.99 |
| 4.30 | 6.85 | 3.56 |
| 4.40 | 3.96 | 2.34 |
| 4.50 | 0.07 | 0.54 |
| 4.60 | −1.82 | −0.50 |
| 4.70 | −2.18 | −0.87 |
| 4.80 | −1.61 | −0.89 |
| 4.90 | −0.56 | 0.11 |
| 5.00 | 1.58 | 3.04 |
| 5.10 | 7.27 | 6.38 |
| 5.20 | 15.16 | 6.47 |
| 5.30 | 16.79 | 4.70 |
| 5.40 | 9.26 | 4.05 |
| 5.50 | 2.10 | 3.58 |
| 5.60 | 1.24 | 4.44 |
| 5.70 | 5.83 | 8.35 |
| 5.80 | 11.46 | 13.34 |
| 5.90 | 11.96 | 14.42 |
| 6.00 | 8.64 | 12.61 |
| 6.10 | 5.29 | 10.07 |
| 6.20 | 1.35 | 5.36 |
| 6.30 | −1.83 | 1.00 |
| 6.40 | −3.09 | −0.78 |
| 6.50 | −3.06 | −0.62 |
| 6.60 | −1.42 | 0.93 |
| 6.70 | 2.34 | 3.23 |
| 6.80 | 5.33 | 4.34 |
| 6.90 | 4.04 | 3.41 |
| 7.00 | 1.29 | 2.90 |
| 7.10 | 2.11 | 5.27 |
| 7.20 | 6.13 | 9.62 |
| 7.30 | 8.25 | 11.22 |
| 7.40 | 6.32 | 8.19 |
| 7.50 | 3.66 | 4.78 |
| 7.60 | 2.75 | 3.18 |
| 7.70 | 3.19 | 2.12 |
| 7.80 | 4.67 | 1.77 |
| 7.90 | 7.92 | 3.50 |
| 8.00 | 11.56 | 6.18 |

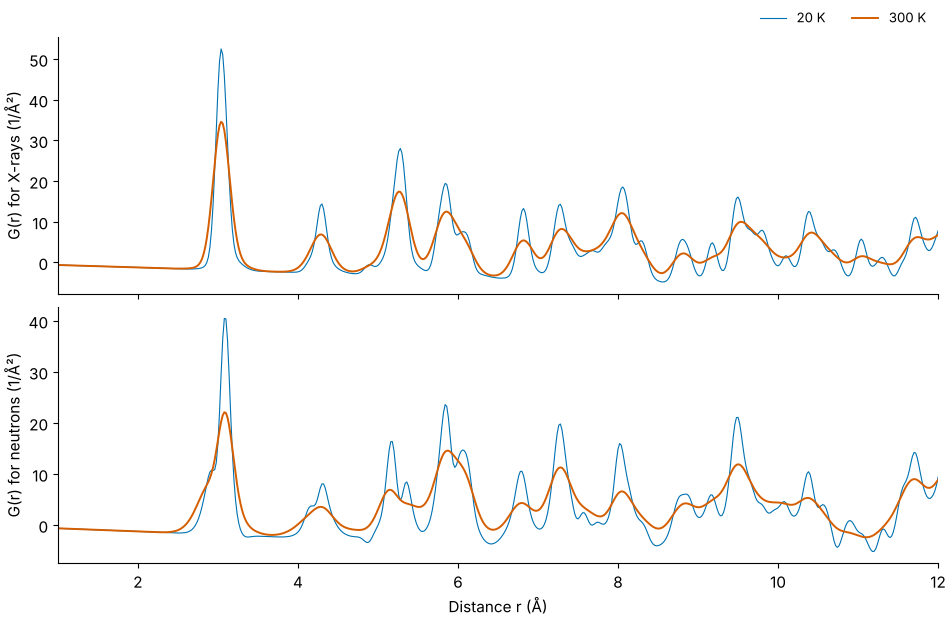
The reduced pair distribution function of F2 at 20 and 300 K, weighted for X-rays and for neutrons. The peaks' widths come from harmonic vibration alone, with no instrument's blur.

#### Kinetic energies and isotopes

An atom's kinetic energy K is half of its share of every mode's energy, and its mean force constant is its mass times its mean square angular frequency. K exceeds the classical 3kT/2 by an amount that, when hot, goes as the force constant over the mass, so among one element's sites the stiffest draws the heavy isotopes most. Modes too soft to count elsewhere are given their classical energy here. For a nominal isotope one unit heavier than the element's mean mass m, whether or not it has one, ln β = (K/kT − 3/2)/(m + 1), to first order in the mass. For the first site below at 300 K that is (43.917/25.852 − 1.5)/(6.94 + 1) = 25.04×10⁻³. Between two phases at equilibrium the difference of their 1000 ln β is the vibrational part of the fractionation, per thousand. In the heaviest elements the nucleus's size matters more.

| Element | Atoms | Nearest neighbour (Å) | K at 20 K (meV) | K at 300 K | K at 600 K | Force constant (N/m) | 1000 ln β at 300 K | At 600 K |
| --- | --- | --- | --- | --- | --- | --- | --- | --- |
| Li | 1 | 2.983 | 24.184 | 43.917 | 80.185 | 29 | 25.04 | 6.40 |
| Li | 1 | 3.047 | 20.698 | 42.714 | 79.563 | 22 | 19.17 | 4.89 |
| Li | 1 | 3.053 | 20.670 | 42.703 | 79.557 | 22 | 19.12 | 4.88 |
| Li | 1 | 3.013 | 20.799 | 42.736 | 79.574 | 22 | 19.28 | 4.92 |
| Li | 1 | 3.013 | 20.799 | 42.736 | 79.575 | 22 | 19.28 | 4.92 |
| Li | 1 | 3.019 | 20.400 | 42.606 | 79.507 | 22 | 18.65 | 4.75 |
| Li | 1 | 3.052 | 20.684 | 42.710 | 79.561 | 22 | 19.16 | 4.88 |
| Li | 1 | 3.046 | 20.685 | 42.712 | 79.562 | 22 | 19.17 | 4.89 |
| Li | 1 | 3.052 | 20.686 | 42.711 | 79.561 | 22 | 19.16 | 4.88 |
| Li | 1 | 3.046 | 20.687 | 42.710 | 79.561 | 22 | 19.16 | 4.88 |
| Li | 1 | 3.013 | 20.696 | 42.725 | 79.569 | 22 | 19.23 | 4.90 |
| Li | 1 | 3.054 | 20.670 | 42.704 | 79.558 | 22 | 19.13 | 4.88 |
| Li | 1 | 3.053 | 20.684 | 42.710 | 79.561 | 22 | 19.16 | 4.88 |
| Li | 1 | 3.052 | 20.689 | 42.712 | 79.562 | 22 | 19.16 | 4.89 |
| Li | 1 | 3.052 | 20.687 | 42.711 | 79.561 | 22 | 19.16 | 4.89 |
| Li | 1 | 3.053 | 20.685 | 42.711 | 79.561 | 22 | 19.16 | 4.88 |
| Li | 1 | 3.052 | 20.685 | 42.711 | 79.561 | 22 | 19.16 | 4.88 |
| Li | 1 | 3.019 | 20.401 | 42.606 | 79.508 | 22 | 18.65 | 4.75 |
| Li | 1 | 3.052 | 20.688 | 42.711 | 79.562 | 22 | 19.16 | 4.89 |
| Li | 1 | 3.054 | 20.669 | 42.704 | 79.558 | 22 | 19.12 | 4.88 |
| Li | 1 | 2.983 | 22.632 | 43.353 | 79.892 | 26 | 22.29 | 5.69 |
| Li | 1 | 3.053 | 20.672 | 42.704 | 79.558 | 22 | 19.13 | 4.88 |
| Li | 1 | 3.047 | 20.697 | 42.713 | 79.563 | 22 | 19.17 | 4.89 |
| Li | 1 | 3.030 | 20.732 | 42.733 | 79.573 | 22 | 19.27 | 4.91 |
| Li | 1 | 3.013 | 20.695 | 42.724 | 79.569 | 22 | 19.23 | 4.90 |
| Li | 1 | 3.052 | 20.686 | 42.711 | 79.561 | 22 | 19.16 | 4.88 |
| Li | 1 | 3.052 | 20.696 | 42.714 | 79.563 | 22 | 19.17 | 4.89 |
| Li | 1 | 3.046 | 20.689 | 42.711 | 79.561 | 22 | 19.16 | 4.88 |
| Li | 1 | 3.052 | 20.687 | 42.711 | 79.562 | 22 | 19.16 | 4.89 |
| Li | 1 | 3.046 | 20.685 | 42.712 | 79.562 | 22 | 19.17 | 4.89 |
| Li | 1 | 3.030 | 20.734 | 42.734 | 79.573 | 22 | 19.27 | 4.91 |
| Li | 1 | 3.052 | 20.682 | 42.709 | 79.560 | 22 | 19.15 | 4.88 |
| Li | 1 | 3.053 | 20.684 | 42.710 | 79.561 | 22 | 19.16 | 4.88 |
| Li | 1 | 2.983 | 24.186 | 43.918 | 80.185 | 29 | 25.04 | 6.40 |
| Li | 1 | 3.053 | 20.689 | 42.712 | 79.562 | 22 | 19.16 | 4.89 |
| Li | 1 | 3.053 | 20.685 | 42.711 | 79.561 | 22 | 19.16 | 4.88 |
| Li | 1 | 3.052 | 20.696 | 42.714 | 79.563 | 22 | 19.17 | 4.89 |
| Li | 1 | 2.983 | 22.633 | 43.353 | 79.892 | 26 | 22.29 | 5.69 |
| Li | 1 | 3.053 | 20.689 | 42.712 | 79.562 | 22 | 19.16 | 4.89 |
| Li | 1 | 3.052 | 20.683 | 42.709 | 79.560 | 22 | 19.15 | 4.88 |
| Ti | 1 | 2.971 | 16.405 | 41.232 | 78.797 | 95 | 1.94 | 0.49 |
| Ti | 1 | 2.971 | 16.405 | 41.232 | 78.797 | 95 | 1.94 | 0.49 |
| Zr | 1 | 3.014 | 12.285 | 40.226 | 78.286 | 106 | 0.61 | 0.15 |
| Zr | 1 | 3.008 | 12.036 | 40.184 | 78.265 | 103 | 0.59 | 0.15 |
| Zr | 1 | 3.008 | 12.036 | 40.184 | 78.265 | 103 | 0.59 | 0.15 |
| Zr | 1 | 3.014 | 12.285 | 40.226 | 78.286 | 106 | 0.61 | 0.15 |

### Limits

As a test, six supercells were drawn from the harmonic phonons' own distribution of displacements, with zero-point motion. This is the rms force that the harmonic constants miss in them, as a share of the whole, at the first of 100, 300 and 600 K where it passes 40%. The test's supercell is smaller than the phonons', and has harmonic constants of its own. A large share need not shift an element's mean frequency much.

| T (K) | All atoms of F2 | Li | Ti | Zr |
| --- | --- | --- | --- | --- |
| 600 | 38% | 42% | 31% | 29% |

The motion is harmonic, so the peaks are symmetric. These values have no error bar of their own. For Li in F2 42% of the rms force isn't harmonic at 600 K, so that element's motion is rough from there.

## Optical properties of Li20Zr2Ti in polymorph F2

Values are for ordering F2-1 (P1) alone. It stands for 100% of this polymorph's weight at 300 K, which includes any orderings that have no DFT of their own.

#### Set-up

The cell has 46 atoms, and these vectors in Å, which fix the axes x, y and z and all fractional coordinates: a₁ = (3.0398, 0.0000, 0.0000); a₂ = (1.4507, 5.6972, 0.0000); a₃ = (0.2642, 0.4057, 54.9358). The ground state is that of r²SCAN+rVV10 in VASP, at 600 eV on an 11×6×1 mesh, with 192 valence electrons.

```
       N       E                     dE             d eps       ncg     rms          rms(c)
DAV:   1     0.195241242887E+04    0.19524E+04   -0.10864E+05 12600   0.149E+03
DAV:   2    -0.232073489000E+00   -0.19526E+04   -0.18630E+04 13452   0.684E+02
DAV:   3    -0.360813242305E+03   -0.36058E+03   -0.34780E+03 17440   0.278E+02
DAV:   4    -0.375282214863E+03   -0.14469E+02   -0.13724E+02 16296   0.651E+01
DAV:   5    -0.376072782752E+03   -0.79057E+00   -0.77307E+00 17680   0.135E+01
DAV:   6    -0.376110581674E+03   -0.37799E-01   -0.37469E-01 18008   0.340E+00    0.743E+01
DAV:   7    -0.376120411569E+03   -0.98299E-02   -0.17590E+02 13192   0.289E+01    0.472E+01
DAV:   8    -0.291051021928E+03    0.85069E+02   -0.16132E+02 16336   0.255E+01    0.583E+01
DAV:   9    -0.293541650425E+03   -0.24906E+01   -0.19734E+01 14408   0.130E+01    0.465E+01
DAV:  10    -0.300221394005E+03   -0.66797E+01   -0.41951E+01 13960   0.158E+01    0.309E+01
DAV:  11    -0.293784668413E+03    0.64367E+01   -0.37435E+01 15960   0.153E+01    0.177E+01
DAV:  12    -0.297459309083E+03   -0.36746E+01   -0.69047E+00 15496   0.671E+00    0.236E+01
DAV:  13    -0.295310610407E+03    0.21487E+01   -0.36312E+00 15992   0.385E+00    0.204E+01
DAV:  14    -0.300736618325E+03   -0.54260E+01   -0.17242E+01 14576   0.529E+00    0.343E+01
DAV:  15    -0.302622540442E+03   -0.18859E+01   -0.16470E+00 15384   0.506E+00    0.378E+01
DAV:  16    -0.293365473831E+03    0.92571E+01   -0.85248E+00 16056   0.893E+00    0.232E+01
DAV:  17    -0.293236432549E+03    0.12904E+00   -0.50251E-01 15832   0.273E+00    0.209E+01
DAV:  18    -0.290457496146E+03    0.27789E+01   -0.38888E+00 16208   0.636E+00    0.124E+01
DAV:  19    -0.289982057787E+03    0.47544E+00   -0.76909E-01 15368   0.351E+00    0.105E+01
DAV:  20    -0.289405901939E+03    0.57616E+00   -0.47210E-01 17208   0.324E+00    0.796E+00
DAV:  21    -0.288874046134E+03    0.53186E+00   -0.46839E-01 15856   0.275E+00    0.554E+00
DAV:  22    -0.288837902859E+03    0.36143E-01   -0.49395E-02 16272   0.845E-01    0.503E+00
DAV:  23    -0.288741874074E+03    0.96029E-01   -0.59348E-02 16600   0.126E+00    0.400E+00
DAV:  24    -0.288596966514E+03    0.14491E+00   -0.17439E-01 15136   0.128E+00    0.309E+00
DAV:  25    -0.288603974945E+03   -0.70084E-02   -0.14845E-02 14512   0.427E-01    0.307E+00
DAV:  26    -0.288554704107E+03    0.49271E-01   -0.26601E-02 16400   0.583E-01    0.260E+00
DAV:  27    -0.288518746346E+03    0.35958E-01   -0.18134E-02 15264   0.708E-01    0.209E+00
DAV:  28    -0.288488675588E+03    0.30071E-01   -0.16593E-02 16736   0.590E-01    0.162E+00
DAV:  29    -0.288471250372E+03    0.17425E-01   -0.16262E-02 15136   0.620E-01    0.114E+00
DAV:  30    -0.288464131986E+03    0.71184E-02   -0.54819E-03 15384   0.301E-01    0.944E-01
DAV:  31    -0.288459381891E+03    0.47501E-02   -0.29013E-03 14384   0.257E-01    0.784E-01
DAV:  32    -0.288454039230E+03    0.53427E-02   -0.36275E-03 14648   0.346E-01    0.529E-01
DAV:  33    -0.288448855439E+03    0.51838E-02   -0.69386E-03 14464   0.453E-01    0.198E-01
DAV:  34    -0.288448238373E+03    0.61707E-03   -0.11257E-03 15480   0.170E-01    0.118E-01
DAV:  35    -0.288448195378E+03    0.42995E-04   -0.52643E-04 14392   0.116E-01    0.637E-02
DAV:  36    -0.288448136620E+03    0.58758E-04   -0.33582E-04 13880   0.103E-01    0.628E-02
DAV:  37    -0.288447905946E+03    0.23067E-03   -0.30498E-04 14024   0.930E-02    0.739E-02
DAV:  38    -0.288447978061E+03   -0.72115E-04   -0.52662E-05 10576   0.605E-02    0.488E-02
DAV:  39    -0.288447786909E+03    0.19115E-03   -0.99043E-06  6728   0.321E-02    0.339E-02
DAV:  40    -0.288447865078E+03   -0.78169E-04   -0.99877E-05 12608   0.504E-02    0.114E-02
DAV:  41    -0.288447873962E+03   -0.88841E-05   -0.94047E-06  6808   0.229E-02
   1 F= -.28844787E+03 E0= -.28838891E+03  d E =-.117929E+00
```

Its density was then held while many empty bands were found on other meshes. ε₂ is the sum of the squared dipoles of all the vertical transitions at each energy, broadened by Gaussians of 0.2 eV, and ε₁ follows from it by the Kramers–Kronig relation. This treats electrons and holes as independent, so it has no excitons, no local fields and no transitions that need a phonon. These are the optical run's main settings.

```
ENCUT = 600
NBANDS = 363
ISMEAR = 0
SIGMA = 0.2
METAGGA = R2SCAN
LUSE_VDW = True
BPARAM = 11.95
CPARAM = 0.0093
ICHARG = 11
LOPTICS = True
OMEGAMAX = 120
NEDOS = 12001
CSHIFT = 0.01
```

#### Convergence

Bands cross the Fermi level, so there is no gap, and the free electrons screen light with a plasma energy ωp, which their velocities at the Fermi level set. The run has no spin. Magnetic order or a larger cell, which it doesn't allow, could open a gap. A run is complete up to its top band's lowest level, measured from the Fermi level, and VASP rounds the number of bands up to suit its processors.

On the 7×4×2 mesh VASP gives this tensor of ωp², in eV²:

```
 plasma frequency squared (from intraband transitions)
      18.104       5.284       0.291
       5.284      17.486      -0.249
       0.291      -0.249       5.191
```

On the 8×4×2 mesh VASP gives this tensor of ωp², in eV²:

```
 plasma frequency squared (from intraband transitions)
      21.239      -0.715       0.052
      -0.715      23.880      -0.707
       0.052      -0.707       3.787
```

On the 9×5×2 mesh VASP gives this tensor of ωp², in eV²:

```
 plasma frequency squared (from intraband transitions)
      23.226      -0.323       0.059
      -0.323      22.558      -0.121
       0.059      -0.121       4.568
```

| Mesh | Distinct points | Bands | Complete to (eV) | ωp² along x (eV²) | Along y | Along z |
| --- | --- | --- | --- | --- | --- | --- |
| 7×4×2 | 30 | 368 | 20.57 | 18.10 | 17.49 | 5.19 |
| 8×4×2 | 36 | 368 | 20.6 | 21.24 | 23.88 | 3.79 |
| 9×5×2 | 46 | 368 | 20.56 | 23.23 | 22.56 | 4.57 |

A metal's sums are rough, so the meshes are averaged. The free electrons add −ωp² / (ω (ω + iγ)) to the tensor, with an assumed damping γ of 0.1 eV. VASP's mean ωp² is 15.560 eV², whose root is 3.94 eV. That is rough, and its filling is smeared by 0.2 eV. The calculation of the carriers, which interpolates the bands to a far denser mesh, gave principal plasma energies of 1.702, 3.264 and 4.107 eV. Those are used from here on, along their own axes: 1.702 eV along (0.00, -0.01, 1.00), 3.264 eV along (-0.05, 1.00, 0.01) and 4.107 eV along (1.00, 0.05, 0.00).

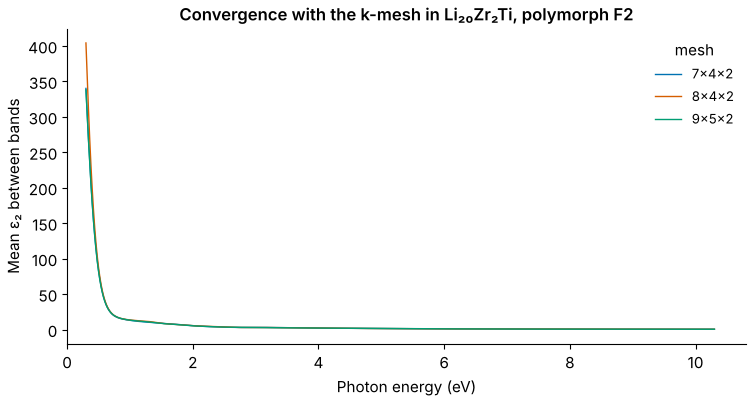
The mean ε₂ of transitions between bands on each k-mesh, as calculated, with no shift and no further smoothing.

#### The spectrum

 These are rows of VASP's imaginary part, every 0.1 eV and then every 0.5, on the 9×5×2 mesh, which has only the transitions between bands.

```
  frequency dependent IMAGINARY DIELECTRIC FUNCTION (independent particle, no local field effects) density-density
     E(ev)      X         Y         Z
    0.100000  191.912217  559.492146  453.059244
    0.200000  227.340234  612.918483  616.038617
    0.300000  155.158734  359.240396  499.921811
    0.400000   84.223552  154.349031  293.013949
    0.500000   46.596215   66.248101  134.103728
    0.600000   29.722558   35.684513   53.838356
    0.700000   21.268348   24.126010   24.761237
    0.800000   16.402477   18.847703   16.720458
    0.900000   13.670188   16.052650   14.455152
    1.000000   12.358994   14.448581   12.944449
    1.100000   11.891525   13.338280   11.611001
    1.200000   11.716526   12.232760   10.739112
    1.300000   11.388116   10.914869    9.877997
    1.400000   10.839165    9.473991    8.653097
    1.500000   10.311564    8.203053    7.469199
    1.600000    9.887097    7.279180    6.678309
    1.700000    9.381846    6.650170    6.076334
    1.800000    8.635897    6.160386    5.363321
    1.900000    7.670772    5.714245    4.578687
    2.000000    6.651658    5.327571    3.986063
    2.100000    5.737832    5.013629    3.680735
    2.200000    4.983391    4.739031    3.513222
    2.300000    4.381078    4.468075    3.306593
    2.400000    3.920561    4.192334    3.026943
    2.500000    3.596592    3.940950    2.783123
    2.600000    3.366109    3.742920    2.665901
    2.700000    3.164526    3.594768    2.643687
    2.800000    2.977312    3.505254    2.634021
    2.900000    2.828060    3.509149    2.586728
    3.000000    2.728193    3.572563    2.507504
    3.100000    2.665466    3.575033    2.433148
    3.200000    2.608678    3.453789    2.371520
    3.300000    2.526862    3.260530    2.309323
    3.400000    2.414267    3.063525    2.257287
    3.500000    2.294098    2.886796    2.224583
    3.600000    2.190057    2.737199    2.187311
    3.700000    2.097842    2.622855    2.125624
    3.800000    2.002281    2.525624    2.063081
    3.900000    1.910508    2.422974    2.031638
    4.000000    1.846129    2.314925    2.012505
    4.100000    1.820031    2.198652    1.970458
    4.200000    1.816731    2.087266    1.907440
    4.300000    1.805361    2.017314    1.837693
    4.400000    1.760483    1.984364    1.769843
    4.500000    1.673215    1.936989    1.713501
    4.600000    1.563281    1.848592    1.667386
    4.700000    1.467250    1.745549    1.623798
    4.800000    1.402425    1.652784    1.582532
    4.900000    1.362845    1.563151    1.539260
    5.000000    1.336078    1.473870    1.471545
    5.100000    1.311161    1.400310    1.362084
    5.200000    1.284990    1.347220    1.231841
    5.300000    1.260714    1.303136    1.121449
    5.400000    1.232639    1.258477    1.052421
    5.500000    1.189930    1.206407    1.021080
    5.600000    1.139137    1.144019    1.014191
    5.700000    1.103076    1.080123    1.023891
    5.800000    1.093441    1.026059    1.040146
    5.900000    1.096785    0.987183    1.034559
    6.000000    1.087909    0.964201    0.989230
    6.100000    1.053324    0.952887    0.925669
    6.200000    1.001816    0.943831    0.875563
    6.300000    0.945957    0.929191    0.850530
    6.400000    0.889349    0.907662    0.845053
    6.500000    0.839573    0.878618    0.854154
    6.600000    0.805646    0.844927    0.877990
    6.700000    0.784396    0.817125    0.897771
    6.800000    0.770130    0.799106    0.881255
    6.900000    0.760442    0.781764    0.829066
    7.000000    0.748365    0.756739    0.773318
    7.100000    0.725955    0.723934    0.735404
    7.200000    0.690988    0.686772    0.713378
    7.300000    0.649006    0.649837    0.696185
    7.400000    0.611322    0.618593    0.676796
    7.500000    0.586328    0.597466    0.655379
    7.600000    0.572534    0.587472    0.632555
    7.700000    0.560818    0.582730    0.608301
    7.800000    0.544950    0.575831    0.587916
    7.900000    0.527628    0.564684    0.574516
    8.000000    0.512631    0.550421    0.565012
    8.100000    0.501089    0.534657    0.558549
    8.200000    0.496433    0.517994    0.555564
    8.300000    0.500797    0.501844    0.553673
    8.400000    0.509089    0.489235    0.552908
    8.500000    0.513192    0.480322    0.555190
    8.600000    0.509140    0.472412    0.554541
    8.700000    0.499109    0.463278    0.541708
    8.800000    0.488970    0.451350    0.518349
    8.900000    0.483195    0.436093    0.495590
    9.000000    0.480632    0.418901    0.482296
    9.100000    0.475709    0.402555    0.478246
    9.200000    0.464285    0.391630    0.475814
    9.300000    0.447996    0.389267    0.469795
    9.400000    0.431517    0.392410    0.461716
    9.500000    0.416390    0.394361    0.453816
    9.600000    0.400148    0.390514    0.448297
    9.700000    0.381586    0.382137    0.450092
    9.800000    0.364968    0.375145    0.462000
    9.900000    0.355728    0.373719    0.478204
   10.000000    0.355756    0.377908    0.489160
   10.100000    0.364230    0.386338    0.491207
   10.200000    0.377237    0.397022    0.488100
   10.300000    0.390970    0.406745    0.487598
   10.500000    0.425523    0.414024    0.512040
   11.000000    0.387084    0.391587    0.549360
   11.500000    0.342734    0.374604    0.495754
   12.000000    0.325553    0.321393    0.419484
   12.500000    0.291655    0.268590    0.333381
   13.000000    0.250510    0.262488    0.284042
   13.500000    0.227201    0.221270    0.259624
   14.000000    0.219620    0.210588    0.236346
   14.500000    0.198122    0.199356    0.226402
   15.000000    0.170776    0.181792    0.200775
   15.500000    0.155433    0.167812    0.152076
   16.000000    0.146301    0.150709    0.146289
   16.500000    0.120899    0.117603    0.132571
   17.000000    0.113101    0.106389    0.111009
   17.500000    0.104589    0.097434    0.103007
   18.000000    0.100084    0.088902    0.100029
   18.500000    0.083027    0.073232    0.088738
   19.000000    0.074097    0.067855    0.077792
   19.500000    0.062204    0.052489    0.056988
   20.000000    0.046436    0.045682    0.047254
   20.500000    0.041854    0.042236    0.040300
```

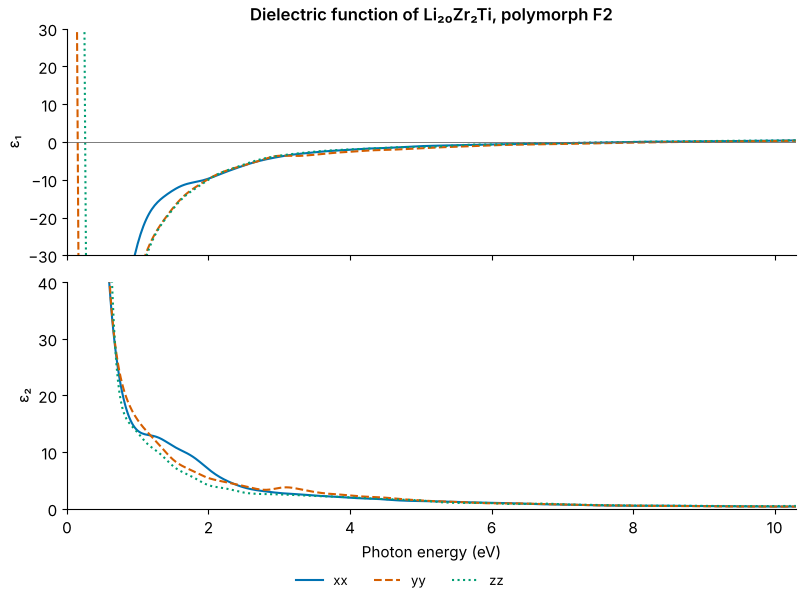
The real (top) and imaginary (bottom) diagonal parts of the dielectric tensor from independent transitions in r²SCAN+rVV10, with the free electrons' term. It is drawn from 0.1 eV, with the scales cut.

The table gives the tensor that results, in the axes above, each value as a mean over 0.02 eV. The complex index is n + ik = √ε, the absorption coefficient is α = 4πk/λ, and the reflectance face on is |(√ε − 1)/(√ε + 1)|². In the table n, k and α are those of the mean of the tensor's diagonal, and R is the mean over its three principal polarisations.

| Energy (eV) | ε₁ xx | ε₁ yy | ε₁ zz | ε₂ xx | ε₂ yy | ε₂ zz | n | k | α (1/µm) | R (%) |
| --- | --- | --- | --- | --- | --- | --- | --- | --- | --- | --- |
| 0.2 | -270.73 | -145.12 | 184.96 | 474.40 | 775.02 | 647.25 | 16.732 | 18.893 | 38.30 | 90.5 |
| 0.3 | -230.36 | -306.39 | -103.73 | 252.63 | 420.54 | 510.59 | 10.843 | 18.195 | 55.33 | 91.2 |
| 0.4 | -175.08 | -259.14 | -216.91 | 124.49 | 176.60 | 297.71 | 6.238 | 15.999 | 64.86 | 92.2 |
| 0.5 | -121.86 | -172.99 | -201.08 | 65.35 | 75.41 | 136.48 | 3.470 | 13.317 | 67.49 | 93.0 |
| 0.6 | -85.73 | -114.57 | -144.12 | 39.52 | 40.58 | 55.05 | 2.064 | 10.912 | 66.36 | 93.4 |
| 0.7 | -62.43 | -80.11 | -95.74 | 26.60 | 27.27 | 25.36 | 1.462 | 9.031 | 64.08 | 93.0 |
| 0.8 | -46.48 | -59.09 | -65.62 | 19.43 | 21.15 | 17.06 | 1.254 | 7.657 | 62.09 | 91.9 |
| 0.9 | -35.06 | -45.62 | -48.50 | 15.57 | 17.81 | 14.82 | 1.204 | 6.672 | 60.86 | 90.0 |
| 1.0 | -26.92 | -36.60 | -38.39 | 13.78 | 15.65 | 13.40 | 1.200 | 5.951 | 60.31 | 87.8 |
| 1.1 | -21.36 | -30.33 | -31.50 | 13.14 | 14.05 | 11.92 | 1.207 | 5.402 | 60.23 | 85.4 |
| 1.2 | -17.80 | -25.87 | -26.41 | 12.90 | 12.69 | 10.79 | 1.217 | 4.984 | 60.62 | 83.2 |
| 1.3 | -15.59 | -22.58 | -22.83 | 12.52 | 11.34 | 9.87 | 1.204 | 4.667 | 61.50 | 81.5 |
| 1.4 | -14.07 | -19.89 | -20.15 | 11.84 | 9.93 | 8.71 | 1.154 | 4.401 | 62.44 | 80.4 |
| 1.5 | -12.80 | -17.44 | -17.72 | 11.06 | 8.67 | 7.52 | 1.096 | 4.146 | 63.03 | 79.5 |
| 1.6 | -11.78 | -15.28 | -15.54 | 10.39 | 7.76 | 6.68 | 1.058 | 3.914 | 63.47 | 78.4 |
| 1.7 | -11.09 | -13.55 | -13.84 | 9.77 | 7.12 | 6.09 | 1.028 | 3.726 | 64.20 | 77.3 |
| 1.8 | -10.66 | -12.17 | -12.52 | 9.00 | 6.52 | 5.45 | 0.979 | 3.570 | 65.12 | 76.8 |
| 1.9 | -10.26 | -10.95 | -11.27 | 8.03 | 5.91 | 4.73 | 0.911 | 3.414 | 65.75 | 76.5 |
| 2.0 | -9.71 | -9.79 | -9.98 | 6.99 | 5.42 | 4.16 | 0.850 | 3.248 | 65.84 | 76.0 |
| 2.1 | -9.01 | -8.79 | -8.84 | 6.06 | 5.07 | 3.86 | 0.809 | 3.088 | 65.72 | 75.0 |
| 2.2 | -8.27 | -7.97 | -7.97 | 5.31 | 4.81 | 3.66 | 0.780 | 2.945 | 65.67 | 73.9 |
| 2.3 | -7.56 | -7.29 | -7.28 | 4.70 | 4.55 | 3.42 | 0.750 | 2.818 | 65.69 | 72.9 |
| 2.4 | -6.89 | -6.71 | -6.64 | 4.19 | 4.29 | 3.12 | 0.717 | 2.695 | 65.55 | 72.1 |
| 2.5 | -6.25 | -6.18 | -5.97 | 3.77 | 4.00 | 2.85 | 0.689 | 2.570 | 65.12 | 71.1 |
| 2.6 | -5.64 | -5.65 | -5.33 | 3.46 | 3.71 | 2.69 | 0.671 | 2.447 | 64.49 | 69.6 |
| 2.7 | -5.10 | -5.07 | -4.77 | 3.24 | 3.45 | 2.62 | 0.666 | 2.330 | 63.75 | 67.7 |
| 2.8 | -4.66 | -4.46 | -4.32 | 3.07 | 3.34 | 2.59 | 0.675 | 2.221 | 63.02 | 65.2 |
| 2.9 | -4.27 | -3.92 | -3.95 | 2.91 | 3.44 | 2.56 | 0.698 | 2.129 | 62.58 | 62.6 |
| 3.0 | -3.91 | -3.66 | -3.64 | 2.78 | 3.67 | 2.53 | 0.724 | 2.065 | 62.78 | 60.3 |
| 3.1 | -3.60 | -3.65 | -3.38 | 2.68 | 3.78 | 2.48 | 0.737 | 2.021 | 63.51 | 59.0 |
| 3.2 | -3.33 | -3.71 | -3.16 | 2.60 | 3.66 | 2.43 | 0.731 | 1.983 | 64.32 | 58.2 |
| 3.3 | -3.12 | -3.68 | -2.95 | 2.52 | 3.42 | 2.37 | 0.715 | 1.939 | 64.85 | 57.5 |
| 3.4 | -2.93 | -3.55 | -2.76 | 2.43 | 3.17 | 2.30 | 0.697 | 1.888 | 65.05 | 56.8 |
| 3.5 | -2.74 | -3.38 | -2.56 | 2.33 | 2.95 | 2.24 | 0.684 | 1.833 | 65.03 | 55.8 |
| 3.6 | -2.56 | -3.18 | -2.40 | 2.25 | 2.78 | 2.21 | 0.678 | 1.781 | 64.98 | 54.6 |
| 3.7 | -2.41 | -2.99 | -2.27 | 2.20 | 2.65 | 2.18 | 0.674 | 1.735 | 65.08 | 53.5 |
| 3.8 | -2.29 | -2.83 | -2.16 | 2.12 | 2.55 | 2.13 | 0.669 | 1.696 | 65.31 | 52.6 |
| 3.9 | -2.18 | -2.71 | -2.06 | 2.03 | 2.46 | 2.07 | 0.660 | 1.658 | 65.55 | 51.9 |
| 4.0 | -2.05 | -2.60 | -1.97 | 1.95 | 2.35 | 2.02 | 0.649 | 1.621 | 65.72 | 51.3 |
| 4.1 | -1.93 | -2.47 | -1.89 | 1.87 | 2.24 | 1.95 | 0.638 | 1.583 | 65.77 | 50.7 |
| 4.2 | -1.81 | -2.34 | -1.81 | 1.81 | 2.14 | 1.87 | 0.629 | 1.544 | 65.71 | 49.9 |
| 4.3 | -1.72 | -2.22 | -1.71 | 1.77 | 2.08 | 1.80 | 0.624 | 1.508 | 65.72 | 49.0 |
| 4.4 | -1.65 | -2.15 | -1.61 | 1.72 | 2.03 | 1.74 | 0.618 | 1.478 | 65.92 | 48.4 |
| 4.5 | -1.59 | -2.10 | -1.52 | 1.63 | 1.95 | 1.70 | 0.607 | 1.451 | 66.18 | 48.1 |
| 4.6 | -1.51 | -2.04 | -1.46 | 1.54 | 1.84 | 1.66 | 0.591 | 1.421 | 66.23 | 47.8 |
| 4.7 | -1.40 | -1.96 | -1.40 | 1.46 | 1.72 | 1.62 | 0.577 | 1.386 | 66.00 | 47.4 |
| 4.8 | -1.29 | -1.86 | -1.35 | 1.41 | 1.62 | 1.58 | 0.569 | 1.350 | 65.69 | 46.7 |
| 4.9 | -1.19 | -1.76 | -1.32 | 1.37 | 1.54 | 1.54 | 0.562 | 1.320 | 65.54 | 46.0 |
| 5.0 | -1.11 | -1.68 | -1.31 | 1.35 | 1.47 | 1.47 | 0.553 | 1.293 | 65.52 | 45.6 |
| 5.1 | -1.04 | -1.59 | -1.29 | 1.33 | 1.39 | 1.36 | 0.539 | 1.264 | 65.33 | 45.5 |
| 5.2 | -0.99 | -1.49 | -1.23 | 1.31 | 1.33 | 1.24 | 0.525 | 1.230 | 64.81 | 45.1 |
| 5.3 | -0.95 | -1.40 | -1.12 | 1.28 | 1.28 | 1.14 | 0.517 | 1.194 | 64.12 | 44.4 |
| 5.4 | -0.91 | -1.33 | -1.01 | 1.24 | 1.25 | 1.07 | 0.512 | 1.159 | 63.46 | 43.5 |
| 5.5 | -0.87 | -1.27 | -0.90 | 1.21 | 1.20 | 1.03 | 0.508 | 1.127 | 62.84 | 42.5 |
| 5.6 | -0.82 | -1.22 | -0.79 | 1.17 | 1.14 | 1.02 | 0.506 | 1.096 | 62.21 | 41.5 |
| 5.7 | -0.78 | -1.15 | -0.72 | 1.13 | 1.08 | 1.03 | 0.506 | 1.067 | 61.62 | 40.4 |
| 5.8 | -0.73 | -1.07 | -0.68 | 1.09 | 1.02 | 1.05 | 0.507 | 1.041 | 61.20 | 39.5 |
| 5.9 | -0.68 | -0.99 | -0.68 | 1.07 | 0.98 | 1.04 | 0.505 | 1.019 | 60.91 | 38.8 |
| 6.0 | -0.65 | -0.90 | -0.67 | 1.05 | 0.96 | 0.98 | 0.501 | 0.995 | 60.48 | 38.2 |
| 6.1 | -0.62 | -0.83 | -0.63 | 1.03 | 0.95 | 0.91 | 0.497 | 0.968 | 59.87 | 37.5 |
| 6.2 | -0.60 | -0.77 | -0.55 | 1.00 | 0.95 | 0.86 | 0.496 | 0.942 | 59.21 | 36.5 |
| 6.3 | -0.59 | -0.74 | -0.46 | 0.96 | 0.95 | 0.83 | 0.497 | 0.918 | 58.62 | 35.4 |
| 6.4 | -0.56 | -0.71 | -0.39 | 0.91 | 0.93 | 0.83 | 0.498 | 0.895 | 58.09 | 34.5 |
| 6.5 | -0.52 | -0.69 | -0.33 | 0.86 | 0.90 | 0.85 | 0.499 | 0.874 | 57.57 | 33.5 |
| 6.6 | -0.48 | -0.66 | -0.30 | 0.83 | 0.87 | 0.88 | 0.502 | 0.856 | 57.23 | 32.8 |
| 6.7 | -0.43 | -0.63 | -0.31 | 0.79 | 0.83 | 0.90 | 0.502 | 0.841 | 57.12 | 32.4 |
| 6.8 | -0.39 | -0.59 | -0.33 | 0.77 | 0.80 | 0.89 | 0.496 | 0.826 | 56.94 | 32.2 |
| 6.9 | -0.35 | -0.55 | -0.34 | 0.75 | 0.78 | 0.83 | 0.489 | 0.807 | 56.44 | 31.9 |
| 7.0 | -0.32 | -0.52 | -0.31 | 0.74 | 0.76 | 0.78 | 0.483 | 0.786 | 55.76 | 31.4 |
| 7.1 | -0.30 | -0.50 | -0.27 | 0.72 | 0.73 | 0.74 | 0.478 | 0.765 | 55.02 | 30.9 |
| 7.2 | -0.28 | -0.47 | -0.23 | 0.69 | 0.70 | 0.72 | 0.472 | 0.742 | 54.15 | 30.5 |
| 7.3 | -0.26 | -0.44 | -0.20 | 0.66 | 0.66 | 0.70 | 0.468 | 0.718 | 53.10 | 30.0 |
| 7.4 | -0.22 | -0.39 | -0.17 | 0.62 | 0.62 | 0.69 | 0.465 | 0.692 | 51.88 | 29.2 |
| 7.5 | -0.18 | -0.34 | -0.15 | 0.59 | 0.60 | 0.67 | 0.465 | 0.665 | 50.56 | 28.3 |
| 7.6 | -0.15 | -0.30 | -0.13 | 0.57 | 0.58 | 0.64 | 0.468 | 0.639 | 49.21 | 27.1 |
| 7.7 | -0.11 | -0.25 | -0.10 | 0.56 | 0.58 | 0.61 | 0.474 | 0.614 | 47.94 | 25.7 |
| 7.8 | -0.07 | -0.23 | -0.06 | 0.54 | 0.58 | 0.59 | 0.480 | 0.592 | 46.84 | 24.5 |
| 7.9 | -0.04 | -0.21 | -0.03 | 0.53 | 0.56 | 0.57 | 0.486 | 0.572 | 45.78 | 23.4 |
| 8.0 | 0.00 | -0.19 | 0.01 | 0.52 | 0.54 | 0.56 | 0.492 | 0.550 | 44.56 | 22.3 |
| 8.1 | 0.03 | -0.15 | 0.04 | 0.52 | 0.52 | 0.55 | 0.502 | 0.527 | 43.27 | 21.0 |
| 8.2 | 0.06 | -0.12 | 0.08 | 0.52 | 0.50 | 0.55 | 0.516 | 0.509 | 42.31 | 19.6 |
| 8.3 | 0.08 | -0.08 | 0.10 | 0.53 | 0.50 | 0.55 | 0.529 | 0.497 | 41.81 | 18.5 |
| 8.4 | 0.09 | -0.05 | 0.12 | 0.53 | 0.50 | 0.55 | 0.539 | 0.488 | 41.59 | 17.6 |
| 8.5 | 0.10 | -0.04 | 0.14 | 0.52 | 0.50 | 0.55 | 0.544 | 0.481 | 41.40 | 17.1 |
| 8.6 | 0.10 | -0.02 | 0.15 | 0.51 | 0.49 | 0.54 | 0.546 | 0.471 | 41.04 | 16.7 |
| 8.7 | 0.12 | 0.00 | 0.16 | 0.49 | 0.48 | 0.53 | 0.547 | 0.458 | 40.36 | 16.2 |
| 8.8 | 0.13 | 0.01 | 0.18 | 0.48 | 0.47 | 0.52 | 0.550 | 0.442 | 39.44 | 15.6 |
| 8.9 | 0.16 | 0.03 | 0.20 | 0.47 | 0.45 | 0.51 | 0.556 | 0.427 | 38.51 | 14.9 |
| 9.0 | 0.18 | 0.05 | 0.21 | 0.46 | 0.43 | 0.50 | 0.562 | 0.413 | 37.65 | 14.2 |
| 9.1 | 0.19 | 0.07 | 0.23 | 0.45 | 0.42 | 0.49 | 0.568 | 0.399 | 36.77 | 13.5 |
| 9.2 | 0.21 | 0.10 | 0.24 | 0.45 | 0.40 | 0.48 | 0.576 | 0.384 | 35.84 | 12.8 |
| 9.3 | 0.22 | 0.13 | 0.27 | 0.44 | 0.40 | 0.46 | 0.585 | 0.371 | 34.95 | 12.0 |
| 9.4 | 0.23 | 0.15 | 0.29 | 0.43 | 0.39 | 0.46 | 0.595 | 0.359 | 34.21 | 11.2 |
| 9.5 | 0.25 | 0.17 | 0.31 | 0.42 | 0.39 | 0.46 | 0.605 | 0.349 | 33.63 | 10.5 |
| 9.6 | 0.26 | 0.19 | 0.33 | 0.41 | 0.39 | 0.46 | 0.614 | 0.340 | 33.08 | 10.0 |
| 9.7 | 0.28 | 0.21 | 0.36 | 0.40 | 0.38 | 0.46 | 0.624 | 0.330 | 32.46 | 9.4 |
| 9.8 | 0.30 | 0.23 | 0.38 | 0.39 | 0.38 | 0.46 | 0.635 | 0.321 | 31.90 | 8.8 |
| 9.9 | 0.32 | 0.25 | 0.39 | 0.38 | 0.37 | 0.47 | 0.647 | 0.315 | 31.56 | 8.2 |
| 10.0 | 0.34 | 0.27 | 0.40 | 0.37 | 0.38 | 0.48 | 0.659 | 0.310 | 31.44 | 7.7 |
| 10.1 | 0.37 | 0.28 | 0.41 | 0.38 | 0.38 | 0.48 | 0.670 | 0.307 | 31.47 | 7.3 |
| 10.2 | 0.39 | 0.29 | 0.42 | 0.38 | 0.38 | 0.49 | 0.680 | 0.306 | 31.64 | 6.9 |
| 10.5 | 0.41 | 0.34 | 0.44 | 0.42 | 0.38 | 0.51 | 0.704 | 0.313 | 33.27 | 6.3 |
| 11.0 | 0.38 | 0.37 | 0.43 | 0.39 | 0.38 | 0.53 | 0.699 | 0.310 | 34.54 | 6.3 |
| 11.5 | 0.41 | 0.37 | 0.37 | 0.35 | 0.40 | 0.50 | 0.690 | 0.302 | 35.19 | 6.4 |
| 12.0 | 0.44 | 0.36 | 0.36 | 0.31 | 0.33 | 0.41 | 0.675 | 0.262 | 31.81 | 6.1 |
| 12.5 | 0.48 | 0.41 | 0.39 | 0.29 | 0.27 | 0.34 | 0.689 | 0.218 | 27.64 | 5.0 |
| 13.0 | 0.51 | 0.45 | 0.44 | 0.26 | 0.25 | 0.29 | 0.707 | 0.187 | 24.67 | 4.1 |
| 13.5 | 0.53 | 0.48 | 0.47 | 0.24 | 0.22 | 0.26 | 0.722 | 0.165 | 22.56 | 3.5 |
| 14.0 | 0.56 | 0.53 | 0.52 | 0.22 | 0.20 | 0.23 | 0.746 | 0.146 | 20.68 | 2.8 |
| 14.5 | 0.57 | 0.55 | 0.54 | 0.19 | 0.20 | 0.22 | 0.758 | 0.136 | 19.93 | 2.5 |
| 15.0 | 0.60 | 0.57 | 0.55 | 0.17 | 0.19 | 0.20 | 0.767 | 0.123 | 18.67 | 2.2 |
| 15.5 | 0.62 | 0.58 | 0.57 | 0.16 | 0.17 | 0.17 | 0.776 | 0.107 | 16.74 | 2.0 |
| 16.0 | 0.64 | 0.60 | 0.60 | 0.13 | 0.15 | 0.14 | 0.786 | 0.089 | 14.38 | 1.7 |
| 16.5 | 0.67 | 0.62 | 0.64 | 0.12 | 0.12 | 0.13 | 0.806 | 0.077 | 12.80 | 1.3 |
| 17.0 | 0.69 | 0.65 | 0.65 | 0.12 | 0.11 | 0.12 | 0.817 | 0.070 | 12.00 | 1.2 |
| 17.5 | 0.70 | 0.67 | 0.68 | 0.11 | 0.10 | 0.11 | 0.828 | 0.063 | 11.17 | 1.0 |
| 18.0 | 0.71 | 0.68 | 0.69 | 0.09 | 0.08 | 0.10 | 0.836 | 0.054 | 9.87 | 0.9 |
| 18.5 | 0.73 | 0.71 | 0.71 | 0.08 | 0.07 | 0.09 | 0.849 | 0.048 | 8.97 | 0.7 |
| 19.0 | 0.74 | 0.72 | 0.72 | 0.08 | 0.07 | 0.08 | 0.854 | 0.045 | 8.58 | 0.7 |
| 19.5 | 0.75 | 0.74 | 0.73 | 0.06 | 0.05 | 0.06 | 0.861 | 0.033 | 6.55 | 0.6 |
| 20.0 | 0.77 | 0.76 | 0.76 | 0.05 | 0.05 | 0.05 | 0.875 | 0.027 | 5.43 | 0.5 |
| 20.5 | 0.79 | 0.78 | 0.78 | 0.04 | 0.04 | 0.04 | 0.884 | 0.023 | 4.77 | 0.4 |

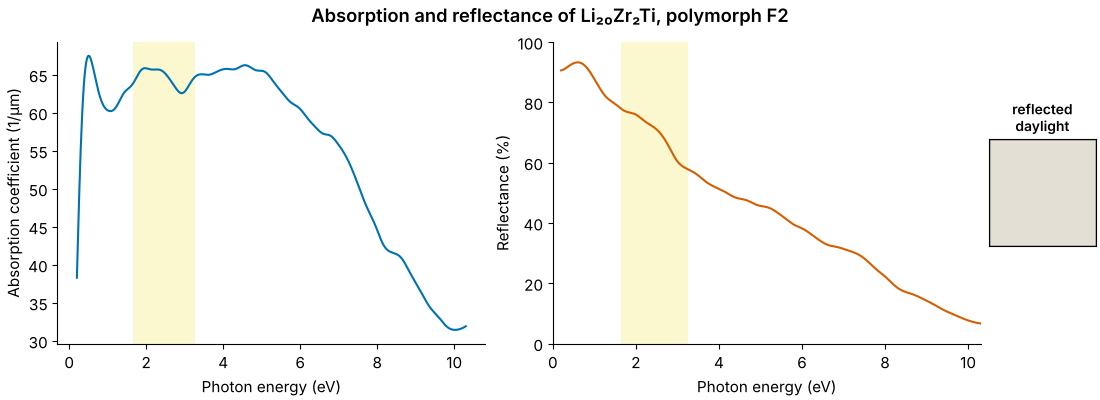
The absorption coefficient of the mean permittivity (left), and the reflectance face on as a mean over polarisations, smoothed by 0.05 eV (middle). Yellow marks the visible range. The square is the colour of reflected daylight.

Reflected daylight has the CIELAB coordinates L* 89, a* 0, b* 6, which is pale yellow.

#### Energy loss and films

A fast electron loses energy in proportion to −Im(1/ε), which peaks at a plasmon, where ε₁ passes through zero. A peak at which ε₁ stays far from zero comes from transitions between bands, and the main plasmon can lie above the range shown. Local fields, which are left out, move such peaks.

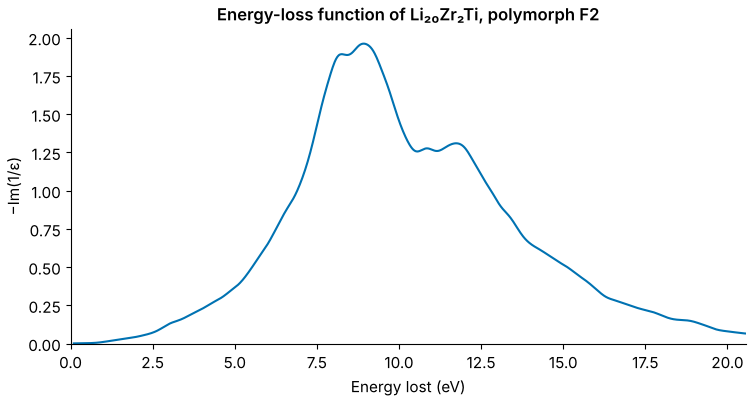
The loss function of the mean permittivity, as fast electrons would see it at small angles, smoothed by 0.1 eV.

| Peak (eV) | −Im(1/ε) | ε₁ there | ε₂ there |
| --- | --- | --- | --- |
| 8.92 | 1.96 | 0.13 | 0.47 |

A free-standing film of thickness d passes the share |(1 − r²) e^(iδ) / (1 − r² e^(2iδ))|² of the light, with r = (√ε − 1)/(√ε + 1) and δ = 2π √ε d/λ. The table gives it in %, for the mean permittivity.

| Wavelength (nm) | 5 nm | 20 nm | 50 nm |
| --- | --- | --- | --- |
| 193 | 85.7 | 47.6 | 10.0 |
| 248 | 82.3 | 40.6 | 7.0 |
| 355 | 78.9 | 35.3 | 5.9 |
| 405 | 78.1 | 34.4 | 5.9 |
| 486 | 77.9 | 31.9 | 4.9 |
| 589 | 73.8 | 26.2 | 3.6 |
| 656 | 70.9 | 23.2 | 3.1 |
| 1064 | 64.6 | 17.1 | 2.3 |
| 1550 | 56.2 | 10.3 | 1.1 |
| 2500 | 27.0 | 3.0 | 0.3 |

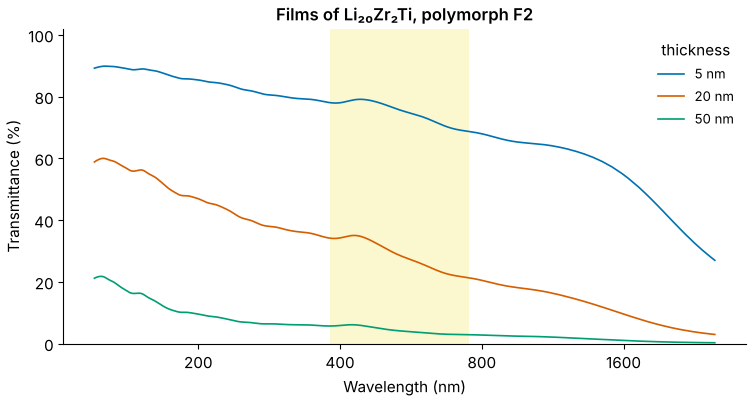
The transmittance of free-standing films of fine grains. Yellow marks the visible range.

#### Error bars

Each value was found again on each mesh alone. Its error bar is their standard deviation. The meshes are close to each other, and all have the same count along a₃, so that covers only part of the sampling's error, and not the smearing, the functional or the assumed damping. Every mesh has the carriers' plasma energies, whose own error is left out.

|  | Value | 7×4×2 | 8×4×2 | 9×5×2 | ± |
| --- | --- | --- | --- | --- | --- |
| Plasma edge along x, where ε₁ first rises through zero (eV) | 8.00 | 7.86 | 8.62 | 7.90 | 0.43 |
| Reflectance at 193 nm (%) | 34.2 | 33.4 | 35.7 | 33.5 | 1.3 |
| Reflectance at 450 nm (%) | 66.4 | 64.7 | 69.6 | 64.4 | 2.9 |
| Reflectance at 589 nm (%) | 74.9 | 74.3 | 76.2 | 74.1 | 1.2 |
| Reflectance at 1550 nm (%) | 91.9 | 91.3 | 92.9 | 91.1 | 1.0 |

#### Limits

n, k, α, the loss function and the films use the plain mean of ε, which is rough wherever ε₁ has unlike signs along the axes.


